# Simulated properties of Cs7K6Rb7Tl7N9, polymorph F1

The nominal charges in Cs7K6Rb7Tl7N9 are Cs +1, K +1, Rb +1, Tl +1 and N -3. A structure search gave the polymorphs and their orderings their names. “The learned potential” is the interatomic potential of that search. These logs supplement a report on the compound, whose other calculations supply the inputs that aren't derived here.

F1-1, one ordering of polymorph F1, as partly relaxed in r²SCAN+rVV10 with no U, in fractional coordinates:
P1; a 8.487, b 9.043, c 23.609, α 84.7, β 86.9, γ 66.7
Cs 0.174 0.914 0.935
Cs 0.360 0.479 0.790
Cs 0.319 0.909 0.716
Cs 0.900 0.293 0.743
Cs 0.957 0.509 0.894
Cs 0.606 0.007 0.851
Cs 0.723 0.968 0.422
K 0.709 0.545 0.592
K 0.345 0.782 0.487
K 0.813 0.421 0.430
K 0.696 0.851 0.060
K 0.114 0.299 0.095
K 0.759 0.639 0.249
Rb 0.282 0.499 0.366
Rb 0.229 0.742 0.156
Rb 0.196 0.073 0.313
Rb 0.652 0.197 0.203
Rb 0.847 0.791 0.705
Rb 0.564 0.403 0.993
Rb 0.942 0.030 0.569
Tl 0.256 0.590 0.625
Tl 0.535 0.231 0.660
Tl 0.480 0.350 0.524
Tl 0.231 0.201 0.479
Tl 0.069 0.580 0.512
Tl 0.513 0.989 0.573
Tl 0.176 0.291 0.607
N 0.207 0.228 0.828
N 0.530 0.642 0.884
N 0.797 0.246 0.864
N 0.813 0.196 0.911
N 0.652 0.663 0.793
N 0.978 0.951 0.792
N 0.214 0.100 0.820
N 0.590 0.652 0.838
N 0.023 0.829 0.820
Cs has 0 to 9 N at 2.98–3.71 Å (uncounted ones from 3.66); Rb has 0 to 3 N at 2.98–3.28 Å; N–N contacts of 1.15–1.18 Å.
By those neighbours, the Cs polyhedra share corners, edges and faces with one another and form isolated groups and sheets; no two Rb share an anion; no two K share an anion; no two Tl share an anion. All the bonds between cations and anions together form isolated groups and sheets.

F1-950, an ordering of polymorph F1, as partly relaxed in r²SCAN+rVV10 with no U, in fractional coordinates:
P1; a 8.570, b 9.266, c 23.270, α 87.0, β 88.2, γ 65.9
Cs 0.166 0.952 0.908
Cs 0.091 0.250 0.092
Cs 0.359 0.496 0.799
Cs 0.908 0.557 0.886
Cs 0.619 0.042 0.846
Cs 0.950 0.024 0.576
Cs 0.719 0.943 0.434
Rb 0.705 0.547 0.620
K 0.353 0.761 0.501
K 0.813 0.403 0.446
Rb 0.285 0.474 0.376
K 0.702 0.831 0.055
Rb 0.241 0.703 0.154
Rb 0.188 0.042 0.328
Rb 0.764 0.606 0.256
Rb 0.640 0.154 0.215
K 0.318 0.931 0.719
K 0.872 0.794 0.702
Rb 0.913 0.262 0.744
K 0.553 0.363 0.004
Tl 0.267 0.576 0.637
Tl 0.535 0.221 0.675
Tl 0.485 0.333 0.537
Tl 0.240 0.188 0.488
Tl 0.071 0.565 0.523
Tl 0.511 0.985 0.586
Tl 0.178 0.288 0.618
N 0.178 0.259 0.835
N 0.504 0.762 0.824
N 0.797 0.283 0.859
N 0.756 0.281 0.907
N 0.706 0.611 0.754
N 0.033 0.909 0.785
N 0.239 0.161 0.803
N 0.606 0.686 0.789
N 0.003 0.814 0.813
Cs has 0 to 8 N at 3.06–4.91 Å (uncounted ones from 4.05); Rb has 0 to 5 N at 2.81–3.20 Å; K has 0 to 4 N at 2.75–3.02 Å; N–N contacts of 1.15–1.19 Å.
By those neighbours, the Cs polyhedra share corners, edges and faces with one another and form isolated groups and sheets; the Rb polyhedra share corners with one another and form isolated groups; the K polyhedra share corners with one another and form isolated groups; no two Tl share an anion. All the bonds between cations and anions together form isolated groups and sheets.

A calculation below may use another cell or other axes, or relax the structure again.

## Charges and bonding of Cs7K6Rb7Tl7N9 in polymorph F1

Values are weighted means over 4 orderings of this polymorph, ordering F1-232 (P1) (53%), ordering F1-557 (P1) (26%), ordering F1-1 (P1) (13%) and ordering F1-950 (P1) (7%), which together stand for 100% of its weight at 300 K. Each one's share includes the orderings that it stands for, which have no DFT of their own.

Bader's analysis divides space at the surfaces across which the electron density has no gradient, so that each nucleus has a basin. The basins were found in the density of all electrons, rebuilt from the projector-augmented waves, with the weights of Yu and Trinkle in critic2. The smooth valence density was then added up in them, since a grid can't resolve the cusps at the nuclei.

### Ordering F1-232 (P1)

The cell has 36 atoms, and these vectors in Å, which fix the axes x, y and z and all fractional coordinates: a₁ = (8.4218, 0.0000, 0.0000); a₂ = (3.5875, 8.2948, 0.0000); a₃ = (1.1507, 1.4330, 23.7885). The density is that of r²SCAN+rVV10 in VASP at 600 eV, on a 5×4×2 mesh of k-points, and is tabulated on a grid of 128×144×360 points.

```
       N       E                     dE             d eps       ncg     rms          rms(c)
DAV:   1    -0.115413969263E+04   -0.11541E+04   -0.82480E+02 14976   0.963E+01    0.923E+01
DAV:   2    -0.111266735196E+04    0.41472E+02   -0.83567E+03 15344   0.147E+02    0.385E+02
DAV:   3    -0.117405703105E+04   -0.61390E+02   -0.18709E+03 15248   0.106E+02    0.103E+02
DAV:   4    -0.853467705218E+03    0.32059E+03   -0.42410E+02 15432   0.946E+01    0.428E+01
DAV:   5    -0.814308111795E+03    0.39160E+02   -0.22062E+02 14744   0.411E+01    0.343E+01
DAV:   6    -0.810726096313E+03    0.35820E+01   -0.56380E+01 14352   0.195E+01    0.354E+01
DAV:   7    -0.803399424747E+03    0.73267E+01   -0.31163E+01 14400   0.103E+01    0.302E+01
DAV:   8    -0.802909561826E+03    0.48986E+00   -0.21916E+01 14128   0.682E+00    0.299E+01
DAV:   9    -0.802061519608E+03    0.84804E+00   -0.23303E+00 14552   0.402E+00    0.316E+01
DAV:  10    -0.802248324839E+03   -0.18681E+00   -0.25709E+00 15696   0.239E+00    0.334E+01
DAV:  11    -0.802720616290E+03   -0.47229E+00   -0.56651E+00 15032   0.274E+00    0.348E+01
DAV:  12    -0.801981393742E+03    0.73922E+00   -0.46715E-01 12920   0.168E+00    0.340E+01
DAV:  13    -0.799633599043E+03    0.23478E+01   -0.23124E+00 13312   0.280E+00    0.287E+01
DAV:  14    -0.797854966924E+03    0.17786E+01   -0.11793E+01 12944   0.319E+00    0.201E+01
DAV:  15    -0.798130482242E+03   -0.27552E+00   -0.55347E-01 12304   0.215E+00    0.199E+01
DAV:  16    -0.798120953541E+03    0.95287E-02   -0.63517E-02 16176   0.813E-01    0.207E+01
DAV:  17    -0.798125874803E+03   -0.49213E-02   -0.67055E-03 16568   0.286E-01    0.211E+01
DAV:  18    -0.798126911933E+03   -0.10371E-02   -0.43820E-03 15504   0.132E-01    0.212E+01
DAV:  19    -0.798104308471E+03    0.22603E-01   -0.10892E-02 13680   0.278E-01    0.210E+01
DAV:  20    -0.797633131406E+03    0.47118E+00   -0.15115E+00 13352   0.431E+00    0.205E+01
DAV:  21    -0.797772976546E+03   -0.13985E+00   -0.12312E+00 14816   0.310E+00    0.211E+01
DAV:  22    -0.797693788720E+03    0.79188E-01   -0.21551E-01 13680   0.198E+00    0.180E+01
DAV:  23    -0.797788325876E+03   -0.94537E-01   -0.83668E-01 14376   0.239E+00    0.144E+01
DAV:  24    -0.797783312265E+03    0.50136E-02   -0.12762E-01 13664   0.112E+00    0.135E+01
DAV:  25    -0.797683153627E+03    0.10016E+00   -0.69072E-02 14728   0.622E-01    0.131E+01
DAV:  26    -0.797646176701E+03    0.36977E-01   -0.24532E-02 14048   0.350E-01    0.128E+01
DAV:  27    -0.797506154427E+03    0.14002E+00   -0.24723E-01 12976   0.802E-01    0.119E+01
DAV:  28    -0.797508728410E+03   -0.25740E-02   -0.61568E-02 14072   0.639E-01    0.110E+01
DAV:  29    -0.797503351912E+03    0.53765E-02   -0.91598E-03 14232   0.431E-01    0.103E+01
DAV:  30    -0.797498197990E+03    0.51539E-02   -0.30311E-03 14408   0.183E-01    0.998E+00
DAV:  31    -0.797496252166E+03    0.19458E-02   -0.51813E-03 15392   0.227E-01    0.982E+00
DAV:  32    -0.797495821357E+03    0.43081E-03   -0.52424E-04 13000   0.724E-02    0.974E+00
DAV:  33    -0.797501432721E+03   -0.56114E-02   -0.89690E-04 12528   0.763E-02    0.968E+00
DAV:  34    -0.797504358889E+03   -0.29262E-02   -0.98111E-04 13688   0.946E-02    0.966E+00
DAV:  35    -0.797501403654E+03    0.29552E-02   -0.69041E-03 13904   0.352E-01    0.961E+00
DAV:  36    -0.797487824696E+03    0.13579E-01   -0.89861E-03 13224   0.320E-01    0.952E+00
DAV:  37    -0.797456249981E+03    0.31575E-01   -0.49849E-02 12856   0.696E-01    0.883E+00
DAV:  38    -0.797455529716E+03    0.72027E-03   -0.12421E-02 13792   0.448E-01    0.813E+00
DAV:  39    -0.797455843398E+03   -0.31368E-03   -0.10461E-03 13632   0.112E-01    0.808E+00
DAV:  40    -0.797455340204E+03    0.50319E-03   -0.23617E-04 11848   0.492E-02    0.795E+00
DAV:  41    -0.797455682973E+03   -0.34277E-03   -0.61746E-05 10976   0.357E-02    0.792E+00
DAV:  42    -0.797452532358E+03    0.31506E-02   -0.65915E-04 13112   0.910E-02    0.763E+00
DAV:  43    -0.797435957222E+03    0.16575E-01   -0.13237E-02 13088   0.318E-01    0.643E+00
DAV:  44    -0.797435269625E+03    0.68760E-03   -0.53732E-03 14256   0.219E-01    0.581E+00
DAV:  45    -0.797433013654E+03    0.22560E-02   -0.10947E-03 13960   0.109E-01    0.568E+00
DAV:  46    -0.797430890783E+03    0.21229E-02   -0.11583E-03 13416   0.936E-02    0.552E+00
DAV:  47    -0.797423151385E+03    0.77394E-02   -0.72390E-02 12920   0.784E-01    0.458E+00
DAV:  48    -0.797423198169E+03   -0.46784E-04   -0.16968E-02 13952   0.364E-01    0.451E+00
DAV:  49    -0.797420928998E+03    0.22692E-02   -0.30159E-03 14456   0.291E-01    0.388E+00
DAV:  50    -0.797419611331E+03    0.13177E-02   -0.29807E-03 14712   0.332E-01    0.287E+00
DAV:  51    -0.797419167644E+03    0.44369E-03   -0.10969E-03 14328   0.133E-01    0.254E+00
DAV:  52    -0.797418613829E+03    0.55382E-03   -0.23343E-03 14304   0.177E-01    0.200E+00
DAV:  53    -0.797418366340E+03    0.24749E-03   -0.10717E-03 14240   0.995E-02    0.181E+00
DAV:  54    -0.797418427765E+03   -0.61425E-04   -0.42712E-04 12992   0.139E-01    0.159E+00
DAV:  55    -0.797418570700E+03   -0.14293E-03   -0.93443E-04 13608   0.152E-01    0.128E+00
DAV:  56    -0.797418546205E+03    0.24495E-04   -0.43879E-04 13672   0.866E-02    0.109E+00
DAV:  57    -0.797418619240E+03   -0.73036E-04   -0.95968E-03 14344   0.462E-01    0.162E+00
DAV:  58    -0.797418773414E+03   -0.15417E-03   -0.14183E-03 12464   0.118E-01    0.143E+00
DAV:  59    -0.797418198811E+03    0.57460E-03   -0.12825E-03 13656   0.170E-01    0.109E+00
DAV:  60    -0.797418143885E+03    0.54926E-04   -0.42010E-04 12936   0.748E-02    0.913E-01
DAV:  61    -0.797418120658E+03    0.23228E-04   -0.49414E-05  8144   0.368E-02    0.768E-01
DAV:  62    -0.797418171051E+03   -0.50393E-04   -0.22993E-04 10680   0.590E-02    0.682E-01
DAV:  63    -0.797418152979E+03    0.18071E-04   -0.47011E-05  8624   0.386E-02    0.610E-01
DAV:  64    -0.797418104547E+03    0.48433E-04   -0.12590E-04 11328   0.680E-02    0.434E-01
DAV:  65    -0.797418106907E+03   -0.23609E-05   -0.25272E-05  7672   0.233E-02
   1 F= -.79741811E+03 E0= -.79736888E+03  d E =-.984636E-01
```

This is critic2's table, with the atoms in order of atomic number. Volumes are in bohr³, each of 0.14818 Å³. The last column has the valence electrons in each basin, and the columns cp, ncp and mult, which label the sites, aren't used. Nor are Pop and Lap, the sums of the whole density and its Laplacian, which the cusps spoil.

```
* Integrated atomic properties
# Integrable properties 1 to 4
# Id   cp   ncp   Name  Z   mult     Volume            Pop             Lap          electrons
  1    1    1      N    7   --   1.53862960E+02  7.55114583E+00  1.17112102E-02  5.53097931E+00
  2    2    2      N    7   --   1.39329921E+02  7.22231175E+00 -9.80863408E-02  5.23658549E+00
  3    3    3      N    7   --   1.13128547E+02  7.37717749E+00  7.33992432E-02  5.38424409E+00
  4    4    4      N    7   --   1.42189961E+02  7.38648171E+00  7.48659934E-01  5.41074271E+00
  5    5    5      N    7   --   1.33915083E+02  7.27599343E+00  1.67122227E-01  5.28968723E+00
  6    6    6      N    7   --   1.12376432E+02  7.33885837E+00  1.92255607E-02  5.36127971E+00
  7    7    7      N    7   --   1.12444500E+02  7.35832639E+00 -3.55435040E-01  5.35671876E+00
  8    8    8      N    7   --   7.09660623E+01  7.45393416E+00 -9.86559142E-01  5.44350155E+00
  9    9    9      N    7   --   1.42162549E+02  7.39802161E+00  3.38685705E-01  5.41440859E+00
  10   10   10     K    19  --   1.79505087E+02  1.77552032E+01  1.17093829E+00  8.30257457E+00
  11   11   11     K    19  --   1.97021367E+02  1.88849612E+01  1.31094650E+00  8.35802090E+00
  12   12   12     K    19  --   2.44982446E+02  1.82144919E+01  4.82537663E-01  8.42756018E+00
  13   13   13     K    19  --   8.12525781E+02  1.98909524E+01 -1.48914720E+00  9.57614666E+00
  14   14   14     K    19  --   7.74414491E+02  1.90851664E+01  6.84414505E-01  9.55116448E+00
  15   15   15     K    19  --   7.29543278E+02  1.92019337E+01  3.26403418E-02  9.37993527E+00
  16   16   16     Rb   37  --   3.49421724E+02  3.89111326E+01 -4.93741573E-01  8.51876956E+00
  17   17   17     Rb   37  --   5.13020982E+02  3.74498517E+01  4.05375649E-02  8.78392898E+00
  18   18   18     Rb   37  --   5.00261289E+02  3.56894794E+01 -1.31358029E-01  8.76468818E+00
  19   19   19     Rb   37  --   4.54398129E+02  3.59712971E+01 -4.12342353E-01  8.69892416E+00
  20   20   20     Rb   37  --   2.10842460E+02  3.48182175E+01  5.93912550E+00  8.26225568E+00
  21   21   21     Rb   37  --   2.25492139E+02  5.83157309E+01 -2.24382880E+00  8.27517120E+00
  22   22   22     Rb   37  --   2.27469612E+02  3.53273149E+01 -2.57432004E-01  8.33356732E+00
  23   23   23     Cs   55  --   3.64494999E+02  5.27598691E+01  6.63469256E-01  8.34555762E+00
  24   24   24     Cs   55  --   2.90523750E+02  5.23997900E+01  4.59532463E-01  8.29372658E+00
  25   25   25     Cs   55  --   2.74773902E+02  5.24356956E+01 -2.41364844E+00  8.32340274E+00
  26   26   26     Cs   55  --   4.59289991E+02  5.26460202E+01  1.26292417E+00  8.51892251E+00
  27   27   27     Cs   55  --   3.53685086E+02  5.20601410E+01 -1.10940221E+00  8.40608202E+00
  28   28   28     Cs   55  --   3.03376429E+02  5.29556482E+01  7.23192733E-01  8.33669743E+00
  29   29   29     Cs   55  --   3.90703877E+02  5.29250626E+01  3.38752907E-01  8.47168411E+00
  30   30   30     Tl   81  --   3.28480283E+02  8.15396246E+01  2.79907766E+00  1.56787061E+01
  31   31   31     Tl   81  --   3.22021425E+02  7.71418234E+01 -2.39115150E+00  1.56381689E+01
  32   32   32     Tl   81  --   3.03277804E+02  7.51828927E+01  4.83626295E-01  1.56993148E+01
  33   33   33     Tl   81  --   3.55346673E+02  7.54568329E+01 -1.12150579E+00  1.57618790E+01
  34   34   34     Tl   81  --   3.40122056E+02  7.85856945E+01 -1.31830528E-01  1.56823099E+01
  35   35   35     Tl   81  --   3.09666320E+02  8.01875588E+01 -1.62687185E+00  1.56224248E+01
  36   36   36     Tl   81  --   2.79293605E+02  8.41077191E+01 -2.48817891E+00  1.55602691E+01
------------------------------------------------------------------------------------------------
  Sum                            1.12143310E+04  1.37626236E+03 -2.96913605E-11  3.30000000E+02
```

critic2 took 16.3 s, reading the grids included, with 16 threads (AMD EPYC).

The basins hold 330.000 of the cell's 330 valence electrons, and fill 1661.79 of its 1661.79 Å³. An atom's charge is the valence count that the calculation gives it, less the electrons N in its basin. Its radius is that of a sphere of the basin's volume.

| Site | Atoms | Fractional position | Valence | N | Charge (e) | Volume (Å³) | Radius (Å) |
| --- | --- | --- | --- | --- | --- | --- | --- |
| Cs1 | 1 | 0.179 0.930 0.932 | 9 | 8.346 | +0.654 | 54.01 | 2.34 |
| Cs2 | 1 | 0.362 0.478 0.790 | 9 | 8.294 | +0.706 | 43.05 | 2.17 |
| Cs3 | 1 | 0.897 0.305 0.740 | 9 | 8.323 | +0.677 | 40.72 | 2.13 |
| Cs4 | 1 | 0.557 0.403 0.991 | 9 | 8.519 | +0.481 | 68.06 | 2.53 |
| Cs5 | 1 | 0.949 0.509 0.893 | 9 | 8.406 | +0.594 | 52.41 | 2.32 |
| Cs6 | 1 | 0.616 0.004 0.851 | 9 | 8.337 | +0.663 | 44.96 | 2.21 |
| Cs7 | 1 | 0.722 0.961 0.425 | 9 | 8.472 | +0.528 | 57.90 | 2.40 |
| K1 | 1 | 0.706 0.544 0.594 | 9 | 8.303 | +0.697 | 26.60 | 1.85 |
| K2 | 1 | 0.344 0.775 0.489 | 9 | 8.358 | +0.642 | 29.20 | 1.91 |
| K3 | 1 | 0.810 0.415 0.433 | 9 | 8.428 | +0.572 | 36.30 | 2.05 |
| Rb1 | 1 | 0.283 0.487 0.369 | 9 | 8.519 | +0.481 | 51.78 | 2.31 |
| K4 | 1 | 0.718 0.843 0.064 | 9 | 9.576 | -0.576 | 120.40 | 3.06 |
| Rb2 | 1 | 0.110 0.268 0.103 | 9 | 8.784 | +0.216 | 76.02 | 2.63 |
| Rb3 | 1 | 0.242 0.716 0.162 | 9 | 8.765 | +0.235 | 74.13 | 2.61 |
| Rb4 | 1 | 0.194 0.062 0.318 | 9 | 8.699 | +0.301 | 67.33 | 2.52 |
| K5 | 1 | 0.756 0.627 0.254 | 9 | 9.551 | -0.551 | 114.76 | 3.01 |
| K6 | 1 | 0.657 0.172 0.213 | 9 | 9.380 | -0.380 | 108.11 | 2.96 |
| Rb5 | 1 | 0.323 0.910 0.712 | 9 | 8.262 | +0.738 | 31.24 | 1.95 |
| Rb6 | 1 | 0.844 0.798 0.703 | 9 | 8.275 | +0.725 | 33.41 | 2.00 |
| Rb7 | 1 | 0.943 0.027 0.570 | 9 | 8.334 | +0.666 | 33.71 | 2.00 |
| Tl1 | 1 | 0.257 0.590 0.627 | 15 | 15.679 | -0.679 | 48.68 | 2.27 |
| Tl2 | 1 | 0.535 0.231 0.661 | 15 | 15.638 | -0.638 | 47.72 | 2.25 |
| Tl3 | 1 | 0.481 0.343 0.526 | 15 | 15.699 | -0.699 | 44.94 | 2.21 |
| Tl4 | 1 | 0.229 0.196 0.482 | 15 | 15.762 | -0.762 | 52.66 | 2.33 |
| Tl5 | 1 | 0.066 0.576 0.514 | 15 | 15.682 | -0.682 | 50.40 | 2.29 |
| Tl6 | 1 | 0.511 0.985 0.575 | 15 | 15.622 | -0.622 | 45.89 | 2.22 |
| Tl7 | 1 | 0.174 0.290 0.609 | 15 | 15.560 | -0.560 | 41.39 | 2.15 |
| N1 | 1 | 0.202 0.227 0.828 | 5 | 5.531 | -0.531 | 22.80 | 1.76 |
| N2 | 1 | 0.524 0.656 0.879 | 5 | 5.237 | -0.237 | 20.65 | 1.70 |
| N3 | 1 | 0.775 0.268 0.858 | 5 | 5.384 | -0.384 | 16.76 | 1.59 |
| N4 | 1 | 0.824 0.203 0.901 | 5 | 5.411 | -0.411 | 21.07 | 1.71 |
| N5 | 1 | 0.640 0.677 0.788 | 5 | 5.290 | -0.290 | 19.84 | 1.68 |
| N6 | 1 | 0.989 0.962 0.785 | 5 | 5.361 | -0.361 | 16.65 | 1.58 |
| N7 | 1 | 0.225 0.103 0.810 | 5 | 5.357 | -0.357 | 16.66 | 1.58 |
| N8 | 1 | 0.581 0.667 0.833 | 5 | 5.444 | -0.444 | 10.52 | 1.36 |
| N9 | 1 | 0.044 0.848 0.815 | 5 | 5.414 | -0.414 | 21.07 | 1.71 |

For an error bar the charges were found again in r²SCAN with lighter settings: 500 eV, a 3×3×1 mesh, a grid of 100×108×288 points and no rVV10.

```
* Integrated atomic properties
# Integrable properties 1 to 4
# Id   cp   ncp   Name  Z   mult     Volume            Pop             Lap          electrons
  1    1    1      N    7   --   1.50567470E+02  7.48868294E+00  4.59869861E-01  5.53327530E+00
  2    2    2      N    7   --   1.38762778E+02  7.23241939E+00 -2.62995235E-01  5.21513939E+00
  3    3    3      N    7   --   1.12848798E+02  7.36796631E+00 -7.44336366E-01  5.36357437E+00
  4    4    4      N    7   --   1.42033939E+02  7.38747686E+00 -2.67375550E+00  5.43456061E+00
  5    5    5      N    7   --   1.33468973E+02  7.45327989E+00 -4.96725632E-01  5.28107228E+00
  6    6    6      N    7   --   1.12526782E+02  7.46709192E+00 -7.66556601E-01  5.37359494E+00
  7    7    7      N    7   --   1.12535563E+02  7.30463672E+00  1.12189508E-01  5.35218843E+00
  8    8    8      N    7   --   7.16990497E+01  7.70170252E+00  7.88605492E-01  5.47269243E+00
  9    9    9      N    7   --   1.42008997E+02  7.38571087E+00  1.83448834E+00  5.40529085E+00
  10   10   10     K    19  --   1.79186534E+02  1.77620099E+01 -1.22810284E+00  8.29859882E+00
  11   11   11     K    19  --   1.95624866E+02  1.78630767E+01 -1.05590637E+00  8.35150554E+00
  12   12   12     K    19  --   2.44618360E+02  1.86677314E+01  2.77963639E-01  8.42638472E+00
  13   13   13     K    19  --   8.39080806E+02  1.96080899E+01 -3.99881125E-01  9.63654130E+00
  14   14   14     K    19  --   7.79465099E+02  1.89371601E+01  3.88562097E-01  9.55994422E+00
  15   15   15     K    19  --   7.08362065E+02  1.83777269E+01  5.75919148E-03  9.32710505E+00
  16   16   16     Rb   37  --   3.49720070E+02  3.49703422E+01  2.85028393E-01  8.51962902E+00
  17   17   17     Rb   37  --   5.15937386E+02  3.58946148E+01 -5.83800300E-01  8.79372327E+00
  18   18   18     Rb   37  --   4.95779789E+02  3.53332893E+01  3.19286052E-01  8.75427403E+00
  19   19   19     Rb   37  --   4.51554792E+02  3.49812477E+01 -1.49947322E+00  8.69321649E+00
  20   20   20     Rb   37  --   2.10754256E+02  3.47333063E+01 -4.64288737E-02  8.25775254E+00
  21   21   21     Rb   37  --   2.25563062E+02  3.45746868E+01  2.21921425E+00  8.27148576E+00
  22   22   22     Rb   37  --   2.27047135E+02  3.49963431E+01  4.56979438E+00  8.32947735E+00
  23   23   23     Cs   55  --   3.62949514E+02  5.12071506E+01  3.48228250E-01  8.34140099E+00
  24   24   24     Cs   55  --   2.90402668E+02  5.10640805E+01  1.33059424E-01  8.29033174E+00
  25   25   25     Cs   55  --   2.75118336E+02  5.34922485E+01 -2.03285231E+00  8.32230552E+00
  26   26   26     Cs   55  --   4.65529843E+02  5.11590750E+01  1.97486636E-01  8.53369663E+00
  27   27   27     Cs   55  --   3.50951959E+02  6.34294264E+01  9.22754346E-01  8.39564067E+00
  28   28   28     Cs   55  --   3.02344752E+02  5.25375340E+01  2.37354769E-01  8.33128187E+00
  29   29   29     Cs   55  --   3.89699495E+02  5.19215829E+01  1.23491693E+00  8.46999816E+00
  30   30   30     Tl   81  --   3.28244140E+02  7.43579940E+01  2.08509432E+00  1.56794786E+01
  31   31   31     Tl   81  --   3.22810008E+02  7.56583045E+01 -5.24337254E-03  1.56460897E+01
  32   32   32     Tl   81  --   3.03217570E+02  7.85960214E+01 -1.12355038E+00  1.57029588E+01
  33   33   33     Tl   81  --   3.55354968E+02  9.22352642E+01  4.50467698E-02  1.57654163E+01
  34   34   34     Tl   81  --   3.39993777E+02  8.09082008E+01  3.42983959E+00  1.56850137E+01
  35   35   35     Tl   81  --   3.09065025E+02  7.54076475E+01 -4.19295946E+00  1.56209641E+01
  36   36   36     Tl   81  --   2.79388452E+02  7.46596578E+01 -2.78217170E+00  1.55641307E+01
  37    --   --    ??   --  --   1.13920789E-01  2.65639587E-04  1.97055817E-04  2.65623792E-04
------------------------------------------------------------------------------------------------
  Sum                            1.12143310E+04  1.35012305E+03  2.95002962E-12  3.30000000E+02
```

critic2 took 12.8 s, reading the grids included, with 16 threads (AMD EPYC).

The error bar is the size of the change in each element's mean. It covers the settings, but neither the functional nor the choice of how to divide space.

| Element | First run (e) | Lighter settings (e) | ± |
| --- | --- | --- | --- |
| Cs | +0.615 | +0.616 | 0.002 |
| Rb | +0.480 | +0.483 | 0.003 |
| K | +0.067 | +0.067 | 0.001 |
| Tl | -0.663 | -0.666 | 0.003 |
| N | -0.381 | -0.381 | 0.000 |

Hirshfeld's rule divides space otherwise. It shares the density at each point among the atoms in proportion to their free, neutral densities, and usually gives smaller charges. Here it was applied to the smooth valence density of the first run.

```
* Integrated atomic properties
# Integrable properties 1 to 4
# Id   cp   ncp   Name  Z   mult     Volume            Pop             Lap          electrons
  1    1    1      N    7   --   9.25353148E+01  7.20022157E+00 -7.22479586E-01  5.17994089E+00
  2    2    2      N    7   --   9.86004887E+01  7.20920433E+00 -7.06184521E-01  5.22435379E+00
  3    3    3      N    7   --   8.93267885E+01  7.14089246E+00 -6.64172229E-01  5.14807569E+00
  4    4    4      N    7   --   9.76838506E+01  7.14277880E+00 -6.48305157E-01  5.16723464E+00
  5    5    5      N    7   --   9.32443490E+01  7.21527526E+00 -7.95391256E-01  5.23003224E+00
  6    6    6      N    7   --   8.84096079E+01  7.11523182E+00 -6.48533787E-01  5.13799976E+00
  7    7    7      N    7   --   8.84285437E+01  7.15268783E+00 -6.49425614E-01  5.15129394E+00
  8    8    8      N    7   --   6.89506639E+01  6.92498258E+00 -3.04117867E-01  4.91396598E+00
  9    9    9      N    7   --   9.85893403E+01  7.13122598E+00 -7.06369369E-01  5.14823046E+00
  10   10   10     K    19  --   2.58665577E+02  1.83024566E+01  6.35016461E-01  8.83687108E+00
  11   11   11     K    19  --   2.88500011E+02  1.94115341E+01  5.30809351E-01  8.87262203E+00
  12   12   12     K    19  --   3.49955255E+02  1.86773237E+01  3.66877244E-01  8.88290390E+00
  13   13   13     K    19  --   5.38892636E+02  1.93280261E+01  1.78099097E-02  9.01168369E+00
  14   14   14     K    19  --   5.31618518E+02  1.85483256E+01  7.16113468E-03  9.01345794E+00
  15   15   15     K    19  --   5.48410743E+02  1.88379856E+01  6.18587247E-03  9.01524232E+00
  16   16   16     Rb   37  --   4.64735405E+02  3.92964268E+01  2.24968033E-01  8.90092678E+00
  17   17   17     Rb   37  --   6.03041593E+02  3.76428152E+01 -6.25677705E-03  8.97698600E+00
  18   18   18     Rb   37  --   5.98426657E+02  3.58984772E+01 -1.30591776E-02  8.97421002E+00
  19   19   19     Rb   37  --   5.37806630E+02  3.62028701E+01  6.38434169E-02  8.93012517E+00
  20   20   20     Rb   37  --   2.82805411E+02  3.53354957E+01  9.24819112E-01  8.77263548E+00
  21   21   21     Rb   37  --   2.97451042E+02  5.87919944E+01  7.62230280E-01  8.74570040E+00
  22   22   22     Rb   37  --   2.97657488E+02  3.58171249E+01  6.01372738E-01  8.81466855E+00
  23   23   23     Cs   55  --   4.96880476E+02  5.32278528E+01  8.12531419E-01  8.81364688E+00
  24   24   24     Cs   55  --   3.59221786E+02  5.28439355E+01  1.01609454E+00  8.73544412E+00
  25   25   25     Cs   55  --   3.34483876E+02  5.29011130E+01  1.12262190E+00  8.78766698E+00
  26   26   26     Cs   55  --   5.73430706E+02  5.29785385E+01  4.27735555E-01  8.85201663E+00
  27   27   27     Cs   55  --   4.36454435E+02  5.24520322E+01  8.63507371E-01  8.79799298E+00
  28   28   28     Cs   55  --   3.86144079E+02  5.34000535E+01  1.04235577E+00  8.78106651E+00
  29   29   29     Cs   55  --   4.87176179E+02  5.33011197E+01  3.63083929E-01  8.84600537E+00
  30   30   30     Tl   81  --   2.52260266E+02  8.10442735E+01 -5.84366073E-01  1.51923459E+01
  31   31   31     Tl   81  --   2.51465070E+02  7.66859938E+01 -5.66727089E-01  1.51907102E+01
  32   32   32     Tl   81  --   2.34453299E+02  7.46752508E+01 -5.64675780E-01  1.52003738E+01
  33   33   33     Tl   81  --   2.57969980E+02  7.49015454E+01 -5.79991978E-01  1.52162983E+01
  34   34   34     Tl   81  --   2.57760929E+02  7.80871602E+01 -5.80522415E-01  1.51935137E+01
  35   35   35     Tl   81  --   2.47028566E+02  7.97344727E+01 -5.71047103E-01  1.51787953E+01
  36   36   36     Tl   81  --   2.25865438E+02  8.37056581E+01 -4.77398266E-01  1.51649627E+01
------------------------------------------------------------------------------------------------
  Sum                            1.12143310E+04  1.37626236E+03 -1.05943855E-08  3.30000000E+02
```

critic2 took 34.0 s, reading the grids included, with 16 threads (AMD EPYC).

| Element | Valence | Mean N | Hirshfeld charge (e) | Bader charge (e) |
| --- | --- | --- | --- | --- |
| Cs | 9 | 8.802 | +0.198 | +0.615 |
| Rb | 9 | 8.874 | +0.126 | +0.480 |
| K | 9 | 8.939 | +0.061 | +0.067 |
| Tl | 15 | 15.191 | -0.191 | -0.663 |
| N | 5 | 5.145 | -0.145 | -0.381 |

The nominal charges are oxidation states that were assumed with the composition, and not calculated, so they need not be this structure's. Against them the mean Bader charges are Cs +0.61 for +1 (61%), Rb +0.48 for +1 (48%), K +0.07 for +1 (7%), Tl -0.66 for +1 (the opposite sign) and N -0.38 for -3 (13%).

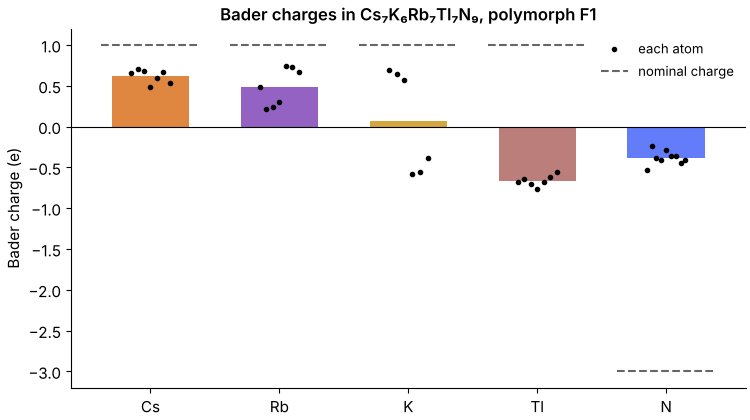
Ordering F1-232 (P1). The Bader charge of each atom (dots) and each element's mean (bars), with the assumed nominal charges (dashed).

Neighbours are pairs with no third atom in the sphere that they span, and within 1.2 times either atom's nearest distance, with each distance scaled by the two covalent radii. A contact with under a fifth of the density of the densest one between the same elements is left out, as is one whose line dips twice. Along each pair's straight line the density of all electrons was interpolated, and its least value found. That lies close to the bond critical point of an unbent bond. It is low where closed shells touch, and higher where electrons are shared. Its place divides the distance into two radii.

| Pair | Distance (Å) | In the cell | Least density (e/Å³) | First radius (Å) | Second radius (Å) |
| --- | --- | --- | --- | --- | --- |
| N3–N4 | 1.161 | 1 | 4.069 | 0.58 | 0.58 |
| N6–N9 | 1.161 | 1 | 4.072 | 0.58 | 0.58 |
| N1–N7 | 1.165 | 1 | 4.030 | 0.58 | 0.58 |
| N2–N8 | 1.176 | 1 | 3.565 | 0.47 | 0.71 |
| N5–N8 | 1.183 | 1 | 3.501 | 0.46 | 0.72 |
| Tl1–Tl7 | 3.114 | 1 | 0.197 | 1.56 | 1.56 |
| Tl4–Tl7 | 3.163 | 1 | 0.182 | 1.58 | 1.58 |
| Tl2–Tl7 | 3.164 | 1 | 0.185 | 1.58 | 1.58 |
| Tl5–Tl7 | 3.166 | 1 | 0.184 | 1.58 | 1.58 |
| Tl3–Tl4 | 3.176 | 1 | 0.185 | 1.59 | 1.59 |
| Tl6–Tl7 | 3.186 | 1 | 0.178 | 1.59 | 1.59 |
| Tl2–Tl6 | 3.188 | 1 | 0.188 | 1.59 | 1.59 |
| Tl1–Tl2 | 3.224 | 1 | 0.177 | 1.61 | 1.61 |
| Tl1–Tl5 | 3.227 | 1 | 0.176 | 1.61 | 1.61 |
| Tl4–Tl6 | 3.247 | 1 | 0.174 | 1.62 | 1.62 |
| Tl3–Tl6 | 3.275 | 1 | 0.160 | 1.64 | 1.64 |
| Tl2–Tl3 | 3.283 | 1 | 0.156 | 1.64 | 1.64 |
| Tl4–Tl5 | 3.294 | 1 | 0.161 | 1.65 | 1.65 |
| Tl3–Tl5 | 3.300 | 1 | 0.152 | 1.65 | 1.65 |
| Tl3–Tl7 | 3.333 | 1 | 0.136 | 1.67 | 1.67 |
| Tl1–Tl3 | 3.360 | 1 | 0.143 | 1.68 | 1.68 |
| Cs3–N3 | 2.981 | 1 | 0.122 | 1.64 | 1.34 |
| Cs3–N6 | 3.007 | 1 | 0.116 | 1.65 | 1.35 |
| Cs5–N1 | 3.071 | 1 | 0.104 | 1.66 | 1.41 |
| Cs1–N4 | 3.102 | 1 | 0.094 | 1.71 | 1.40 |
| Cs2–N1 | 3.123 | 1 | 0.091 | 1.72 | 1.41 |
| Cs3–N7 | 3.125 | 1 | 0.101 | 1.69 | 1.44 |
| Cs4–N4 | 3.126 | 1 | 0.091 | 1.72 | 1.41 |
| Cs6–N3 | 3.173 | 1 | 0.090 | 1.71 | 1.46 |
| Cs3–N1 | 3.214 | 1 | 0.085 | 1.74 | 1.48 |
| Cs1–N2 | 3.253 | 1 | 0.075 | 1.76 | 1.50 |
| Cs1–N7 | 3.266 | 1 | 0.071 | 1.80 | 1.47 |
| Cs1–N9 | 3.292 | 1 | 0.068 | 1.78 | 1.51 |
| Cs4–N2 | 3.329 | 1 | 0.062 | 1.80 | 1.53 |
| Rb5–N7 | 2.910 | 1 | 0.104 | 1.51 | 1.40 |
| Rb6–N5 | 3.012 | 1 | 0.084 | 1.57 | 1.45 |
| Rb6–N6 | 3.087 | 1 | 0.073 | 1.61 | 1.48 |
| K2–Tl5 | 3.483 | 1 | 0.065 | 1.57 | 1.92 |
| K3–Tl4 | 3.497 | 1 | 0.069 | 1.54 | 1.96 |
| K2–Tl4 | 3.524 | 1 | 0.067 | 1.55 | 1.97 |
| K2–Tl6 | 3.580 | 1 | 0.064 | 1.58 | 2.00 |
| K1–Tl3 | 3.591 | 1 | 0.061 | 1.58 | 2.01 |
| K1–Tl5 | 3.594 | 1 | 0.051 | 1.62 | 1.98 |
| K2–Tl3 | 3.657 | 1 | 0.058 | 1.61 | 2.05 |
| K1–Tl6 | 3.664 | 1 | 0.056 | 1.58 | 2.09 |
| K1–Tl1 | 3.694 | 1 | 0.047 | 1.63 | 2.07 |
| K3–Tl3 | 3.696 | 1 | 0.054 | 1.59 | 2.11 |
| K1–Tl7 | 3.710 | 1 | 0.052 | 1.63 | 2.08 |
| K3–Tl5 | 3.726 | 1 | 0.053 | 1.60 | 2.12 |
| K2–Tl1 | 3.758 | 1 | 0.047 | 1.65 | 2.10 |
| K1–Tl2 | 3.869 | 1 | 0.041 | 1.66 | 2.21 |
| Cs3–Tl7 | 3.804 | 1 | 0.064 | 1.86 | 1.94 |
| Cs2–Tl2 | 3.825 | 1 | 0.065 | 1.87 | 1.95 |
| Cs7–Tl6 | 3.904 | 1 | 0.055 | 1.91 | 1.99 |
| Cs3–Tl2 | 3.966 | 1 | 0.056 | 1.90 | 2.06 |
| Cs2–Tl1 | 3.997 | 1 | 0.054 | 1.92 | 2.08 |
| Cs7–Tl4 | 4.059 | 1 | 0.046 | 1.95 | 2.11 |
| Cs7–Tl5 | 4.060 | 1 | 0.050 | 1.95 | 2.11 |
| Cs7–Tl3 | 4.134 | 1 | 0.045 | 1.98 | 2.15 |
| Rb6–Tl1 | 3.694 | 1 | 0.060 | 1.70 | 1.99 |
| Rb5–Tl6 | 3.697 | 1 | 0.055 | 1.74 | 1.96 |
| Rb1–Tl4 | 3.758 | 1 | 0.053 | 1.73 | 2.03 |
| Rb7–Tl7 | 3.796 | 1 | 0.054 | 1.75 | 2.05 |
| Rb7–Tl6 | 3.803 | 1 | 0.048 | 1.79 | 2.02 |
| Rb7–Tl4 | 3.811 | 1 | 0.048 | 1.79 | 2.02 |
| Rb1–Tl5 | 3.824 | 1 | 0.049 | 1.76 | 2.06 |
| Rb6–Tl2 | 3.834 | 1 | 0.055 | 1.73 | 2.11 |
| Rb7–Tl2 | 3.834 | 1 | 0.048 | 1.76 | 2.07 |
| Rb5–Tl7 | 3.887 | 1 | 0.049 | 1.75 | 2.14 |
| Rb5–Tl1 | 3.888 | 1 | 0.051 | 1.75 | 2.14 |
| Rb7–Tl3 | 3.941 | 1 | 0.047 | 1.77 | 2.17 |
| Rb7–Tl1 | 3.962 | 1 | 0.046 | 1.78 | 2.18 |
| Rb6–Tl6 | 4.035 | 1 | 0.045 | 1.82 | 2.22 |
| Rb5–Tl2 | 4.061 | 1 | 0.039 | 1.83 | 2.23 |
| Rb1–Tl3 | 4.088 | 1 | 0.040 | 1.84 | 2.25 |
| Rb7–Tl5 | 4.099 | 1 | 0.039 | 1.84 | 2.25 |
| Rb4–Tl4 | 4.242 | 1 | 0.034 | 1.87 | 2.38 |
| Cs2–Cs5 | 4.089 | 1 | 0.028 | 2.04 | 2.04 |
| Cs2–Cs6 | 4.135 | 1 | 0.028 | 2.07 | 2.07 |
| Cs2–Cs3 | 4.279 | 1 | 0.021 | 2.14 | 2.14 |
| Cs5–Cs6 | 4.307 | 1 | 0.021 | 2.15 | 2.15 |
| Cs3–Cs5 | 4.321 | 1 | 0.029 | 2.16 | 2.16 |
| Cs4–Cs5 | 4.322 | 1 | 0.020 | 2.16 | 2.16 |
| Cs1–Cs6 | 4.341 | 1 | 0.018 | 2.17 | 2.17 |
| Cs3–Rb5 | 3.999 | 1 | 0.028 | 2.12 | 1.88 |
| Cs2–Rb5 | 4.094 | 1 | 0.021 | 2.13 | 1.97 |
| Cs6–Rb6 | 4.125 | 1 | 0.019 | 2.15 | 1.98 |
| Cs7–Rb7 | 4.200 | 1 | 0.019 | 2.18 | 2.02 |
| Cs3–Rb6 | 4.327 | 1 | 0.014 | 2.29 | 2.03 |
| K1–K2 | 3.847 | 1 | 0.020 | 1.92 | 1.92 |
| K1–K3 | 4.041 | 1 | 0.018 | 2.02 | 2.02 |
| K2–K3 | 4.216 | 1 | 0.017 | 2.11 | 2.11 |
| K3–K5 | 4.517 | 1 | 0.019 | 2.17 | 2.35 |
| Rb6–Rb7 | 3.892 | 1 | 0.022 | 1.95 | 1.95 |
| Rb5–Rb6 | 4.094 | 1 | 0.018 | 2.05 | 2.05 |
| Rb1–Rb4 | 4.460 | 1 | 0.015 | 2.23 | 2.23 |
| Rb5–Rb7 | 4.539 | 1 | 0.014 | 2.27 | 2.27 |
| Cs3–K1 | 4.019 | 1 | 0.020 | 2.21 | 1.81 |
| Cs7–K2 | 4.317 | 1 | 0.019 | 2.33 | 1.99 |
| Cs7–K3 | 4.466 | 1 | 0.013 | 2.41 | 2.05 |
| K2–Rb7 | 3.782 | 1 | 0.022 | 1.82 | 1.97 |
| K1–Rb6 | 4.093 | 1 | 0.015 | 1.96 | 2.13 |
| K2–Rb1 | 4.189 | 1 | 0.018 | 2.01 | 2.18 |
| K1–Rb7 | 4.353 | 1 | 0.016 | 2.09 | 2.26 |
| K3–Rb7 | 4.450 | 1 | 0.016 | 2.18 | 2.27 |
| K3–Rb1 | 4.463 | 1 | 0.019 | 2.19 | 2.28 |
| K3–Rb4 | 4.525 | 1 | 0.016 | 2.22 | 2.31 |
| K3–Rb1 | 4.548 | 1 | 0.015 | 2.23 | 2.32 |

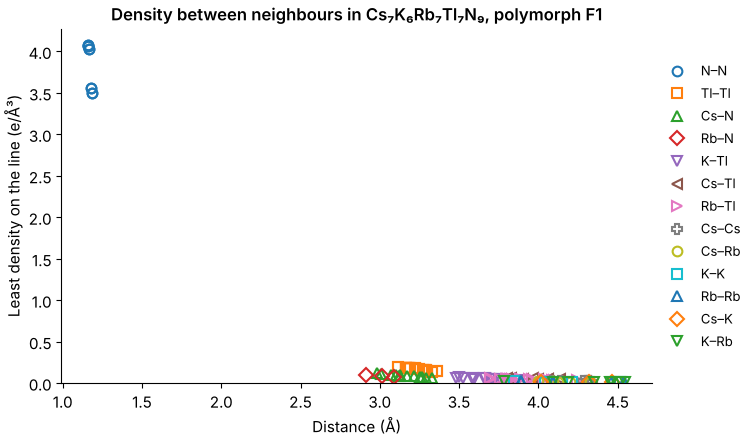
Ordering F1-232 (P1). The least electron density on the straight line between each pair of neighbours, against their distance.

This is the density in e/Å³ along the densest contact of each pair of elements, against the share of the way from the first atom to the second.

| Share | N–N, 1.16 Å | Tl–Tl, 3.11 Å | Cs–N, 2.98 Å | Rb–N, 2.91 Å | K–Tl, 3.50 Å | Cs–Tl, 3.83 Å | Rb–Tl, 3.69 Å | Cs–Cs, 4.32 Å | Cs–Rb, 4.00 Å | K–K, 3.85 Å | Rb–Rb, 3.89 Å | Cs–K, 4.02 Å | K–Rb, 3.78 Å |
| --- | --- | --- | --- | --- | --- | --- | --- | --- | --- | --- | --- | --- | --- |
| 0.15 | 19.2 | 16.5 | 18 | 8.63 | 3.58 | 5.68 | 3.51 | 3.27 | 4.6 | 3.07 | 3.09 | 4.49 | 3.17 |
| 0.20 | 7.68 | 6.42 | 4.74 | 3.1 | 1.88 | 1.81 | 1.75 | 1.28 | 1.59 | 1.37 | 1.54 | 1.58 | 1.46 |
| 0.25 | 5.12 | 2.43 | 1.97 | 1.83 | 0.805 | 0.925 | 0.845 | 0.618 | 0.815 | 0.519 | 0.695 | 0.812 | 0.566 |
| 0.30 | 4.52 | 1.02 | 1.15 | 1.05 | 0.326 | 0.465 | 0.373 | 0.277 | 0.395 | 0.188 | 0.286 | 0.396 | 0.208 |
| 0.35 | 4.31 | 0.505 | 0.693 | 0.562 | 0.141 | 0.225 | 0.165 | 0.123 | 0.183 | 0.0731 | 0.117 | 0.183 | 0.0806 |
| 0.40 | 4.19 | 0.3 | 0.401 | 0.293 | 0.0799 | 0.114 | 0.0843 | 0.0588 | 0.0854 | 0.0347 | 0.0509 | 0.0839 | 0.0369 |
| 0.45 | 4.1 | 0.217 | 0.232 | 0.162 | 0.0691 | 0.0721 | 0.0611 | 0.035 | 0.0446 | 0.0229 | 0.0277 | 0.0411 | 0.0238 |
| 0.50 | 4.07 | 0.197 | 0.147 | 0.109 | 0.0834 | 0.066 | 0.0659 | 0.0288 | 0.03 | 0.0202 | 0.0223 | 0.0241 | 0.0232 |
| 0.55 | 4.1 | 0.222 | 0.122 | 0.11 | 0.119 | 0.0833 | 0.091 | 0.0341 | 0.03 | 0.023 | 0.0284 | 0.0199 | 0.0331 |
| 0.60 | 4.19 | 0.307 | 0.15 | 0.158 | 0.185 | 0.126 | 0.143 | 0.0566 | 0.0466 | 0.0349 | 0.0524 | 0.0263 | 0.0634 |
| 0.65 | 4.31 | 0.514 | 0.243 | 0.271 | 0.319 | 0.214 | 0.246 | 0.119 | 0.101 | 0.0733 | 0.119 | 0.0549 | 0.143 |
| 0.70 | 4.52 | 1.03 | 0.442 | 0.495 | 0.621 | 0.413 | 0.481 | 0.272 | 0.247 | 0.188 | 0.29 | 0.146 | 0.338 |
| 0.75 | 5.12 | 2.43 | 0.845 | 0.935 | 1.43 | 0.941 | 1.1 | 0.612 | 0.615 | 0.519 | 0.697 | 0.419 | 0.786 |
| 0.80 | 7.68 | 6.41 | 1.58 | 1.71 | 3.95 | 2.65 | 3.1 | 1.27 | 1.41 | 1.37 | 1.53 | 1.17 | 1.67 |
| 0.85 | 19.2 | 16.5 | 2.74 | 2.9 | 11.7 | 8.67 | 9.78 | 3.27 | 2.88 | 3.07 | 3.08 | 2.81 | 3.31 |

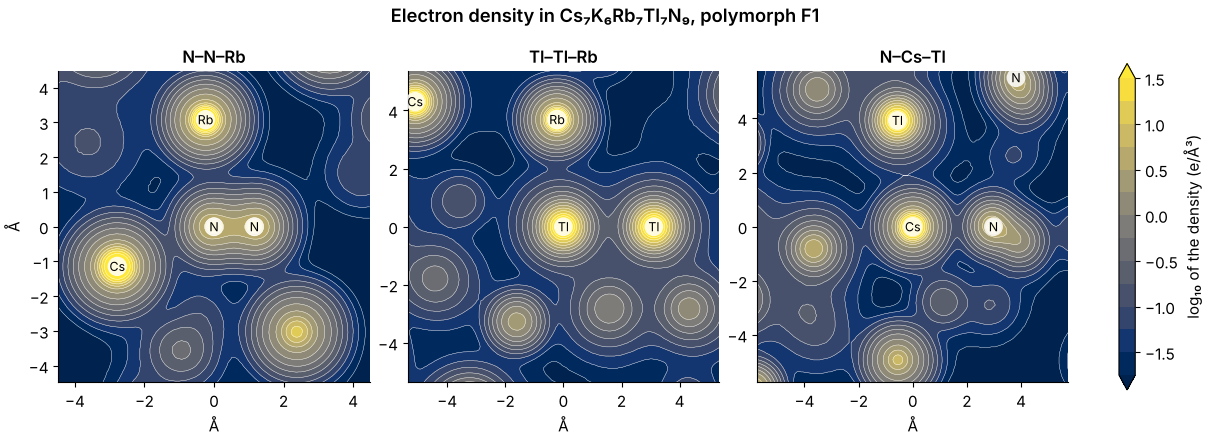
Ordering F1-232 (P1). The density of all electrons in planes through N–N–Rb, Tl–Tl–Rb and N–Cs–Tl, with contours a quarter of a decade apart. Atoms within 0.35 Å of a plane are labelled.

The electron localisation function, ELF, is near 1 where electrons pair, 0.5 in a uniform gas, and near 0 between closed shells. It was found from the smooth valence orbitals on a grid of 50×54×144 points, so it is only qualitative near a nucleus, and means nothing inside the cores. These are its values along the same lines.

| Share | N–N | Tl–Tl | Cs–N | Rb–N | K–Tl | Cs–Tl | Rb–Tl | Cs–Cs | Cs–Rb | K–K | Rb–Rb | Cs–K | K–Rb |
| --- | --- | --- | --- | --- | --- | --- | --- | --- | --- | --- | --- | --- | --- |
| 0.25 | 0.50 | 0.24 | 0.89 | 0.89 | 0.81 | 0.90 | 0.86 | 0.88 | 0.90 | 0.77 | 0.86 | 0.90 | 0.79 |
| 0.30 | 0.66 | 0.35 | 0.90 | 0.87 | 0.55 | 0.82 | 0.71 | 0.76 | 0.83 | 0.48 | 0.72 | 0.84 | 0.53 |
| 0.35 | 0.77 | 0.33 | 0.87 | 0.80 | 0.16 | 0.59 | 0.34 | 0.47 | 0.65 | 0.12 | 0.40 | 0.70 | 0.16 |
| 0.40 | 0.83 | 0.26 | 0.76 | 0.54 | 0.04 | 0.21 | 0.08 | 0.14 | 0.28 | 0.03 | 0.09 | 0.40 | 0.03 |
| 0.45 | 0.86 | 0.23 | 0.45 | 0.17 | 0.06 | 0.07 | 0.05 | 0.04 | 0.06 | 0.02 | 0.02 | 0.11 | 0.01 |
| 0.50 | 0.87 | 0.24 | 0.12 | 0.04 | 0.21 | 0.09 | 0.12 | 0.03 | 0.02 | 0.02 | 0.01 | 0.02 | 0.01 |
| 0.55 | 0.87 | 0.25 | 0.05 | 0.05 | 0.40 | 0.23 | 0.31 | 0.04 | 0.02 | 0.02 | 0.02 | 0.01 | 0.03 |
| 0.60 | 0.83 | 0.28 | 0.13 | 0.26 | 0.42 | 0.39 | 0.41 | 0.12 | 0.05 | 0.03 | 0.10 | 0.02 | 0.15 |
| 0.65 | 0.77 | 0.35 | 0.48 | 0.66 | 0.41 | 0.40 | 0.40 | 0.44 | 0.27 | 0.12 | 0.42 | 0.09 | 0.48 |
| 0.70 | 0.65 | 0.36 | 0.80 | 0.86 | 0.43 | 0.41 | 0.41 | 0.76 | 0.66 | 0.47 | 0.72 | 0.43 | 0.75 |
| 0.75 | 0.50 | 0.25 | 0.88 | 0.90 | 0.36 | 0.41 | 0.39 | 0.88 | 0.84 | 0.77 | 0.86 | 0.75 | 0.87 |

| Pair | Mean ELF where the density is least |
| --- | --- |
| N–N | 0.82 |
| Tl–Tl | 0.24 |
| Cs–N | 0.04 |
| Rb–N | 0.03 |
| K–Tl | 0.05 |
| Cs–Tl | 0.06 |
| Rb–Tl | 0.05 |
| Cs–Cs | 0.01 |
| Cs–Rb | 0.01 |
| K–K | 0.10 |
| Rb–Rb | 0.02 |
| Cs–K | 0.02 |
| K–Rb | 0.04 |

Its maxima above 0.6 that lie over 0.45 Å from every nucleus mark bonding pairs, lone pairs, or the closed outer shell of an anion or a cation. One this close to a heavy atom can lie inside its core. In a void with almost no density the function is unreliable. Those over 0.5 Å beyond the nearest atom's covalent radius aren't listed. This is the highest beside each site.

| Nearest site | ELF | Fractional position | Distance (Å) | Next nearest | Its distance (Å) |
| --- | --- | --- | --- | --- | --- |
| N7 | 0.93 | 0.280 0.019 0.812 | 0.72 | N1 | 1.79 |
| N3 | 0.93 | 0.760 0.333 0.840 | 0.67 | N4 | 1.76 |
| N4 | 0.93 | 0.860 0.204 0.924 | 0.63 | N3 | 1.72 |
| N1 | 0.93 | 0.140 0.296 0.826 | 0.64 | N7 | 1.67 |
| N6 | 0.93 | 0.960 0.019 0.764 | 0.66 | N9 | 1.82 |
| N9 | 0.93 | 0.100 0.778 0.826 | 0.67 | N6 | 1.80 |
| Cs1 | 0.91 | 0.100 0.981 0.958 | 0.90 | N4 | 2.73 |
| Cs2 | 0.91 | 0.320 0.426 0.771 | 0.86 | N1 | 2.64 |
| Cs6 | 0.91 | 0.540 0.963 0.861 | 0.88 | N8 | 2.69 |
| Cs7 | 0.91 | 0.640 0.056 0.417 | 0.88 | Tl4 | 3.51 |
| Cs4 | 0.91 | 0.540 0.389 0.028 | 0.90 | N4 | 3.81 |
| Cs5 | 0.91 | 0.060 0.500 0.896 | 0.91 | N1 | 2.87 |
| Cs3 | 0.91 | 0.820 0.278 0.757 | 0.85 | N3 | 2.42 |
| N2 | 0.90 | 0.440 0.685 0.889 | 0.69 | N8 | 1.71 |
| N5 | 0.90 | 0.600 0.722 0.764 | 0.70 | N8 | 1.71 |
| Rb6 | 0.90 | 0.860 0.852 0.681 | 0.74 | N6 | 3.13 |
| Rb5 | 0.90 | 0.380 0.870 0.688 | 0.76 | Tl6 | 3.11 |
| Rb7 | 0.90 | 0.040 0.981 0.569 | 0.75 | K2 | 3.16 |
| Rb4 | 0.90 | 0.200 0.019 0.292 | 0.75 | Rb3 | 4.18 |
| Rb1 | 0.90 | 0.300 0.519 0.340 | 0.76 | Rb3 | 4.45 |
| Rb2 | 0.90 | 0.060 0.278 0.076 | 0.76 | Cs4 | 4.49 |
| Rb3 | 0.89 | 0.160 0.704 0.167 | 0.74 | K5 | 4.17 |
| K3 | 0.88 | 0.860 0.444 0.417 | 0.68 | Tl4 | 3.40 |
| K1 | 0.88 | 0.740 0.463 0.597 | 0.67 | Tl3 | 3.36 |
| K2 | 0.88 | 0.280 0.815 0.507 | 0.67 | Rb7 | 3.12 |
| K5 | 0.88 | 0.740 0.667 0.278 | 0.67 | K3 | 4.14 |
| K4 | 0.88 | 0.660 0.815 0.056 | 0.67 | Cs4 | 4.53 |
| K6 | 0.88 | 0.600 0.148 0.201 | 0.67 | K4 | 4.27 |
| N8 | 0.84 | 0.600 0.685 0.812 | 0.55 | N5 | 0.66 |

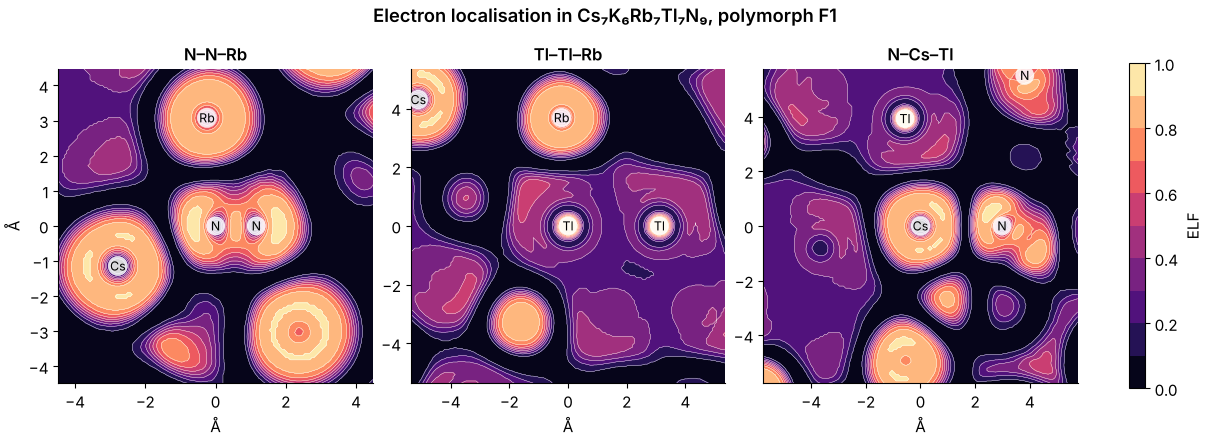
Ordering F1-232 (P1). The electron localisation function of the valence electrons in planes through N–N–Rb, Tl–Tl–Rb and N–Cs–Tl. Atoms within 0.35 Å of a plane are labelled, and values inside their cores mean nothing. Any specks or ragged edges where the density is low are numerical noise.

VASP averages an electron's electrostatic energy in the smooth density over a small sphere round each nucleus. Between atoms of one element, a lower energy tends to bind the core electrons more tightly. It isn't a core level, which also feels exchange and correlation, and the true shape of the atom's own shells inside its sphere. So calculated core levels can split by more or less. These are VASP's values in eV, with the atoms in order of atomic number.

```
 average (electrostatic) potential at core
       1-127.5212       2-127.3318       3-127.6172       4-127.6237       5-127.3075
       6-127.6158       7-127.4527       8-131.1619       9-127.6165      10 -86.1141
      11 -86.1194      12 -86.3701      13 -86.5949      14 -86.5897      15 -86.6183
      16 -61.1473      17 -61.3919      18 -61.4316      19 -61.3848      20 -60.9008
      21 -61.3107      22 -60.8502      23 -78.3406      24 -78.5856      25 -77.8520
      26 -78.6815      27 -78.6031      28 -78.4333      29 -78.3421      30 -56.9789
      31 -56.9762      32 -56.9721      33 -57.0545      34 -57.0274      35 -57.0181
      36 -57.0093
```

| Site | Energy at the core (eV) | Below the element's mean (eV) | Madelung potential of the Bader charges (V) | Of the nominal charges (V) |
| --- | --- | --- | --- | --- |
| Cs1 | -78.341 | -0.06 | -3.66 | -87.21 |
| Cs2 | -78.586 | +0.18 | -5.00 | -85.89 |
| Cs3 | -77.852 | -0.55 | -5.42 | -70.18 |
| Cs4 | -78.681 | +0.28 | -1.65 | -58.34 |
| Cs5 | -78.603 | +0.20 | -3.41 | -96.23 |
| Cs6 | -78.433 | +0.03 | -4.60 | -102.82 |
| Cs7 | -78.342 | -0.06 | -2.41 | +60.53 |
| K1 | -86.114 | -0.29 | -5.69 | +22.64 |
| K2 | -86.119 | -0.28 | -4.53 | +55.39 |
| K3 | -86.370 | -0.03 | -2.98 | +61.16 |
| Rb1 | -61.147 | -0.06 | -2.06 | +60.46 |
| K4 | -86.595 | +0.19 | +3.41 | -19.91 |
| Rb2 | -61.392 | +0.19 | -0.02 | -3.94 |
| Rb3 | -61.432 | +0.23 | -0.46 | +17.71 |
| Rb4 | -61.385 | +0.18 | -0.17 | +54.28 |
| K5 | -86.590 | +0.19 | +3.27 | +42.82 |
| K6 | -86.618 | +0.22 | +2.28 | +32.65 |
| Rb5 | -60.901 | -0.30 | -5.97 | -53.54 |
| Rb6 | -61.311 | +0.11 | -4.76 | -43.72 |
| Rb7 | -60.850 | -0.35 | -5.35 | +31.51 |
| Tl1 | -56.979 | -0.03 | +0.58 | +8.57 |
| Tl2 | -56.976 | -0.03 | +0.14 | -9.67 |
| Tl3 | -56.972 | -0.03 | -0.43 | +49.92 |
| Tl4 | -57.054 | +0.05 | +1.48 | +58.59 |
| Tl5 | -57.027 | +0.02 | +1.00 | +51.74 |
| Tl6 | -57.018 | +0.01 | +0.34 | +31.74 |
| Tl7 | -57.009 | 0.00 | -2.25 | +18.47 |
| N1 | -127.521 | -0.40 | +1.40 | -90.25 |
| N2 | -127.332 | -0.58 | -0.79 | -97.02 |
| N3 | -127.617 | -0.30 | -0.32 | -99.51 |
| N4 | -127.624 | -0.29 | +0.52 | -91.19 |
| N5 | -127.308 | -0.61 | -0.18 | -85.62 |
| N6 | -127.616 | -0.30 | -0.33 | -85.37 |
| N7 | -127.453 | -0.46 | -1.49 | -92.90 |
| N8 | -131.162 | +3.25 | +0.05 | -114.17 |
| N9 | -127.617 | -0.30 | +0.68 | -91.66 |

The Madelung potentials are Ewald sums over point charges at the other nuclei. A higher one binds electrons more tightly, but it leaves out the atom's own charge and the shapes of its neighbours, so it need not follow small shifts. Their energy, E = ½ Σ qV, is -0.61 eV per atom with the Bader charges and 35.69 with the nominal ones.

### Ordering F1-557 (P1)

The cell has 36 atoms, and these vectors in Å, which fix the axes x, y and z and all fractional coordinates: a₁ = (8.5380, 0.0000, 0.0000); a₂ = (3.6987, 8.4120, 0.0000); a₃ = (0.6514, 1.4184, 23.0578). The density is that of r²SCAN+rVV10 in VASP at 600 eV, on a 4×4×2 mesh of k-points, and is tabulated on a grid of 128×144×360 points.

```
       N       E                     dE             d eps       ncg     rms          rms(c)
DAV:   1    -0.990372671215E+03   -0.99037E+03   -0.99457E+02 13000   0.836E+01    0.728E+01
DAV:   2    -0.849415581094E+03    0.14096E+03   -0.92323E+02 13880   0.992E+01    0.434E+01
DAV:   3    -0.802744612832E+03    0.46671E+02   -0.20426E+02 13016   0.460E+01    0.247E+01
DAV:   4    -0.801709380300E+03    0.10352E+01   -0.70446E+01 12472   0.196E+01    0.190E+01
DAV:   5    -0.799069112854E+03    0.26403E+01   -0.17356E+01 13064   0.112E+01    0.220E+01
DAV:   6    -0.803763708048E+03   -0.46946E+01   -0.15124E+01 13568   0.646E+00    0.339E+01
DAV:   7    -0.809373289486E+03   -0.56096E+01   -0.10218E+01 13112   0.670E+00    0.344E+01
DAV:   8    -0.814948011828E+03   -0.55747E+01   -0.46251E+01 13000   0.103E+01    0.319E+01
DAV:   9    -0.804050437224E+03    0.10898E+02   -0.82677E+00 12784   0.101E+01    0.270E+01
DAV:  10    -0.797691525075E+03    0.63589E+01   -0.38121E+00 13240   0.728E+00    0.173E+01
DAV:  11    -0.798687831942E+03   -0.99631E+00   -0.87516E-01 11848   0.235E+00    0.188E+01
DAV:  12    -0.798492406895E+03    0.19543E+00   -0.17103E-01 14264   0.938E-01    0.187E+01
DAV:  13    -0.798676630079E+03   -0.18422E+00   -0.57063E-01 13312   0.117E+00    0.194E+01
DAV:  14    -0.798744719328E+03   -0.68089E-01   -0.53788E-01 11928   0.101E+00    0.193E+01
DAV:  15    -0.797592681488E+03    0.11520E+01   -0.36502E+00 12200   0.335E+00    0.136E+01
DAV:  16    -0.797875574078E+03   -0.28289E+00   -0.70573E-01 11760   0.184E+00    0.132E+01
DAV:  17    -0.797422115936E+03    0.45346E+00   -0.78052E-01 12576   0.171E+00    0.103E+01
DAV:  18    -0.797468955646E+03   -0.46840E-01   -0.96970E-02 12128   0.800E-01    0.807E+00
DAV:  19    -0.797486299178E+03   -0.17344E-01   -0.11383E-02 13752   0.319E-01    0.844E+00
DAV:  20    -0.797507217223E+03   -0.20918E-01   -0.60352E-03 12816   0.174E-01    0.883E+00
DAV:  21    -0.797463737676E+03    0.43480E-01   -0.30130E-02 13208   0.276E-01    0.902E+00
DAV:  22    -0.797440545908E+03    0.23192E-01   -0.51009E-02 11432   0.347E-01    0.105E+01
DAV:  23    -0.797465490188E+03   -0.24944E-01   -0.17124E-01 12848   0.661E-01    0.154E+01
DAV:  24    -0.797487412010E+03   -0.21922E-01   -0.16516E-02 11584   0.445E-01    0.160E+01
DAV:  25    -0.797497651536E+03   -0.10240E-01   -0.39130E-02 12464   0.321E-01    0.159E+01
DAV:  26    -0.797480967357E+03    0.16684E-01   -0.17570E-02 11752   0.435E-01    0.217E+01
DAV:  27    -0.797468384696E+03    0.12583E-01   -0.48151E-02 13240   0.446E-01    0.182E+01
DAV:  28    -0.797457554235E+03    0.10830E-01   -0.35993E-03 10728   0.164E-01    0.186E+01
DAV:  29    -0.797458564736E+03   -0.10105E-02   -0.13581E-03 12512   0.121E-01    0.196E+01
DAV:  30    -0.797464034119E+03   -0.54694E-02   -0.11030E-02 11344   0.267E-01    0.160E+01
DAV:  31    -0.797458189897E+03    0.58442E-02   -0.22761E-02 13312   0.329E-01    0.929E+00
DAV:  32    -0.797459285242E+03   -0.10953E-02   -0.27374E-02 12000   0.322E-01    0.788E+00
DAV:  33    -0.797470152837E+03   -0.10868E-01   -0.10562E-02 12232   0.296E-01    0.587E+00
DAV:  34    -0.797479011653E+03   -0.88588E-02   -0.28197E-02 10960   0.415E-01    0.495E+00
DAV:  35    -0.797489275227E+03   -0.10264E-01   -0.21449E-02 11600   0.367E-01    0.401E+00
DAV:  36    -0.797490434012E+03   -0.11588E-02   -0.25880E-03 13104   0.210E-01    0.395E+00
DAV:  37    -0.797490957308E+03   -0.52330E-03   -0.91406E-04 12240   0.677E-02    0.377E+00
DAV:  38    -0.797491757654E+03   -0.80035E-03   -0.53321E-04 11752   0.879E-02    0.365E+00
DAV:  39    -0.797492231159E+03   -0.47351E-03   -0.13279E-03 11088   0.107E-01    0.344E+00
DAV:  40    -0.797491778090E+03    0.45307E-03   -0.25641E-03 10648   0.119E-01    0.254E+00
DAV:  41    -0.797491421441E+03    0.35665E-03   -0.25024E-03 12048   0.138E-01    0.126E+00
DAV:  42    -0.797490936413E+03    0.48503E-03   -0.39425E-04 12432   0.742E-02    0.109E+00
DAV:  43    -0.797490531841E+03    0.40457E-03   -0.19260E-04  9304   0.352E-02    0.994E-01
DAV:  44    -0.797488611306E+03    0.19205E-02   -0.17010E-03 10952   0.997E-02    0.814E-01
DAV:  45    -0.797487295782E+03    0.13155E-02   -0.19560E-03 11616   0.857E-02    0.519E-01
DAV:  46    -0.797487238148E+03    0.57635E-04   -0.32098E-04 10576   0.457E-02    0.511E-01
DAV:  47    -0.797486461156E+03    0.77699E-03   -0.25276E-03 11120   0.787E-02    0.551E-01
DAV:  48    -0.797486342522E+03    0.11863E-03   -0.33205E-04 11008   0.497E-02    0.555E-01
DAV:  49    -0.797486254503E+03    0.88019E-04   -0.80907E-05  8072   0.243E-02    0.523E-01
DAV:  50    -0.797486221353E+03    0.33150E-04   -0.25439E-05  6928   0.174E-02    0.510E-01
DAV:  51    -0.797486141363E+03    0.79990E-04   -0.13342E-04  9816   0.359E-02    0.456E-01
DAV:  52    -0.797485997452E+03    0.14391E-03   -0.32392E-04  9960   0.473E-02    0.344E-01
DAV:  53    -0.797485976720E+03    0.20731E-04   -0.82149E-05  9680   0.271E-02    0.260E-01
DAV:  54    -0.797485977267E+03   -0.54717E-06   -0.82888E-06  5872   0.186E-02
   1 F= -.79748598E+03 E0= -.79743499E+03  d E =-.101976E+00
```

This is critic2's table, with the atoms in order of atomic number. Volumes are in bohr³, each of 0.14818 Å³. The last column has the valence electrons in each basin, and the columns cp, ncp and mult, which label the sites, aren't used. Nor are Pop and Lap, the sums of the whole density and its Laplacian, which the cusps spoil.

```
* Integrated atomic properties
# Integrable properties 1 to 4
# Id   cp   ncp   Name  Z   mult     Volume            Pop             Lap          electrons
  1    1    1      N    7   --   1.41721171E+02  7.46472167E+00  1.58331758E-01  5.44092403E+00
  2    2    2      N    7   --   1.45448986E+02  7.20678839E+00 -1.86277856E-01  5.22274491E+00
  3    3    3      N    7   --   1.20394690E+02  7.41249465E+00 -5.18032133E+00  5.42246577E+00
  4    4    4      N    7   --   1.37666308E+02  7.41343723E+00 -2.41827470E-01  5.43962348E+00
  5    5    5      N    7   --   1.26957223E+02  7.29046332E+00  5.52053634E-01  5.29229341E+00
  6    6    6      N    7   --   1.17752860E+02  7.42039418E+00 -9.97228527E-01  5.42383863E+00
  7    7    7      N    7   --   1.12811107E+02  7.38798787E+00 -3.17945729E-01  5.38839921E+00
  8    8    8      N    7   --   7.03302015E+01  7.45475575E+00 -2.99499639E+00  5.45388243E+00
  9    9    9      N    7   --   1.31028342E+02  7.52101617E+00 -1.52849756E-01  5.45539516E+00
  10   10   10     K    19  --   1.79605365E+02  1.85586191E+01 -4.70282370E-01  8.30057288E+00
  11   11   11     K    19  --   1.99639014E+02  1.81058283E+01  1.30522456E+00  8.35504765E+00
  12   12   12     K    19  --   2.54722581E+02  1.81099016E+01 -2.90308319E-01  8.43833028E+00
  13   13   13     K    19  --   8.87174932E+02  1.90863778E+01 -5.84856559E-01  9.73526279E+00
  14   14   14     K    19  --   6.84381666E+02  1.90108955E+01  1.50903873E-01  9.25584190E+00
  15   15   15     K    19  --   4.19228144E+02  1.97550264E+01  6.89944090E-01  8.68063962E+00
  16   16   16     Rb   37  --   3.48320247E+02  3.68107147E+01 -1.86964827E+00  8.50500248E+00
  17   17   17     Rb   37  --   4.81359184E+02  3.53114726E+01 -1.33742803E-01  8.71192411E+00
  18   18   18     Rb   37  --   5.14963010E+02  3.56667131E+01  1.63494324E-01  8.79530932E+00
  19   19   19     Rb   37  --   4.62243473E+02  3.67898360E+01  1.56932370E+00  8.70150702E+00
  20   20   20     Rb   37  --   7.57041886E+02  3.64449673E+01 -3.01343746E-01  9.37641569E+00
  21   21   21     Rb   37  --   2.04734112E+02  3.52621263E+01 -3.26180458E-01  8.23480367E+00
  22   22   22     Rb   37  --   3.08134550E+02  3.52572280E+01  3.67831160E-01  8.40975943E+00
  23   23   23     Cs   55  --   3.52119450E+02  5.24954900E+01  1.61973358E-01  8.33852491E+00
  24   24   24     Cs   55  --   2.70490486E+02  5.46740397E+01 -1.35502250E-01  8.29698078E+00
  25   25   25     Cs   55  --   2.86190344E+02  5.26050515E+01  2.81557917E-02  8.33107082E+00
  26   26   26     Cs   55  --   2.76540409E+02  5.41469533E+01  6.24185769E-01  8.30321685E+00
  27   27   27     Cs   55  --   3.51365682E+02  5.21538260E+01 -2.25497573E-01  8.37679841E+00
  28   28   28     Cs   55  --   2.99904890E+02  5.45629789E+01  8.91757319E+00  8.32992279E+00
  29   29   29     Cs   55  --   2.90936591E+02  5.34520597E+01  1.72402803E+01  8.39719033E+00
  30   30   30     Tl   81  --   3.04709928E+02  7.53275571E+01 -1.05032547E+00  1.56138592E+01
  31   31   31     Tl   81  --   3.23538380E+02  7.62177774E+01  1.45522380E+00  1.56109168E+01
  32   32   32     Tl   81  --   3.08155966E+02  7.62308883E+01  3.63981482E+00  1.57101871E+01
  33   33   33     Tl   81  --   3.58533521E+02  7.54220730E+01  3.38078101E-01  1.57602966E+01
  34   34   34     Tl   81  --   3.60965960E+02  7.88800216E+01 -1.21447484E+00  1.57342247E+01
  35   35   35     Tl   81  --   3.02413796E+02  9.44190669E+01 -1.90494528E+01  1.55937913E+01
  36   36   36     Tl   81  --   2.84024635E+02  7.57057208E+01 -1.63932973E+00  1.55630362E+01
------------------------------------------------------------------------------------------------
  Sum                            1.11755491E+04  1.35703527E+03  1.67044156E-11  3.30000001E+02
```

critic2 took 34.4 s, reading the grids included, with 16 threads (AMD EPYC).

The basins hold 330.000 of the cell's 330 valence electrons, and fill 1656.05 of its 1656.05 Å³. An atom's charge is the valence count that the calculation gives it, less the electrons N in its basin. Its radius is that of a sphere of the basin's volume.

| Site | Atoms | Fractional position | Valence | N | Charge (e) | Volume (Å³) | Radius (Å) |
| --- | --- | --- | --- | --- | --- | --- | --- |
| Cs1 | 1 | 0.141 0.940 0.926 | 9 | 8.338 | +0.662 | 52.18 | 2.32 |
| Cs2 | 1 | 0.338 0.909 0.720 | 9 | 8.297 | +0.703 | 40.08 | 2.12 |
| Cs3 | 1 | 0.871 0.756 0.701 | 9 | 8.331 | +0.669 | 42.41 | 2.16 |
| Cs4 | 1 | 0.912 0.265 0.755 | 9 | 8.303 | +0.697 | 40.98 | 2.14 |
| Cs5 | 1 | 0.965 0.499 0.893 | 9 | 8.377 | +0.623 | 52.07 | 2.32 |
| Cs6 | 1 | 0.638 0.995 0.858 | 9 | 8.330 | +0.670 | 44.44 | 2.20 |
| Cs7 | 1 | 0.952 0.022 0.571 | 9 | 8.397 | +0.603 | 43.11 | 2.18 |
| K1 | 1 | 0.717 0.536 0.591 | 9 | 8.301 | +0.699 | 26.61 | 1.85 |
| K2 | 1 | 0.342 0.772 0.485 | 9 | 8.355 | +0.645 | 29.58 | 1.92 |
| K3 | 1 | 0.810 0.400 0.428 | 9 | 8.438 | +0.562 | 37.75 | 2.08 |
| Rb1 | 1 | 0.283 0.477 0.364 | 9 | 8.505 | +0.495 | 51.62 | 2.31 |
| K4 | 1 | 0.675 0.885 0.060 | 9 | 9.735 | -0.735 | 131.47 | 3.15 |
| Rb2 | 1 | 0.089 0.301 0.098 | 9 | 8.712 | +0.288 | 71.33 | 2.57 |
| Rb3 | 1 | 0.228 0.737 0.146 | 9 | 8.795 | +0.205 | 76.31 | 2.63 |
| Rb4 | 1 | 0.185 0.056 0.314 | 9 | 8.701 | +0.299 | 68.50 | 2.54 |
| Rb5 | 1 | 0.750 0.656 0.250 | 9 | 9.376 | -0.376 | 112.18 | 2.99 |
| K5 | 1 | 0.639 0.204 0.207 | 9 | 9.256 | -0.256 | 101.41 | 2.89 |
| Rb6 | 1 | 0.375 0.490 0.789 | 9 | 8.235 | +0.765 | 30.34 | 1.93 |
| K6 | 1 | 0.541 0.437 0.980 | 9 | 8.681 | +0.319 | 62.12 | 2.46 |
| Rb7 | 1 | 0.715 0.945 0.428 | 9 | 8.410 | +0.590 | 45.66 | 2.22 |
| Tl1 | 1 | 0.287 0.581 0.624 | 15 | 15.614 | -0.614 | 45.15 | 2.21 |
| Tl2 | 1 | 0.546 0.227 0.663 | 15 | 15.611 | -0.611 | 47.94 | 2.25 |
| Tl3 | 1 | 0.482 0.336 0.523 | 15 | 15.710 | -0.710 | 45.66 | 2.22 |
| Tl4 | 1 | 0.231 0.193 0.479 | 15 | 15.760 | -0.760 | 53.13 | 2.33 |
| Tl5 | 1 | 0.074 0.567 0.511 | 15 | 15.734 | -0.734 | 53.49 | 2.34 |
| Tl6 | 1 | 0.507 0.987 0.575 | 15 | 15.594 | -0.594 | 44.81 | 2.20 |
| Tl7 | 1 | 0.179 0.295 0.613 | 15 | 15.563 | -0.563 | 42.09 | 2.16 |
| N1 | 1 | 0.260 0.241 0.825 | 5 | 5.441 | -0.441 | 21.00 | 1.71 |
| N2 | 1 | 0.502 0.683 0.883 | 5 | 5.223 | -0.223 | 21.55 | 1.73 |
| N3 | 1 | 0.674 0.322 0.869 | 5 | 5.423 | -0.423 | 17.84 | 1.62 |
| N4 | 1 | 0.801 0.224 0.888 | 5 | 5.440 | -0.440 | 20.40 | 1.70 |
| N5 | 1 | 0.660 0.655 0.795 | 5 | 5.292 | -0.292 | 18.81 | 1.65 |
| N6 | 1 | 0.014 0.908 0.799 | 5 | 5.424 | -0.424 | 17.45 | 1.61 |
| N7 | 1 | 0.259 0.115 0.828 | 5 | 5.388 | -0.388 | 16.72 | 1.59 |
| N8 | 1 | 0.580 0.668 0.839 | 5 | 5.454 | -0.454 | 10.42 | 1.36 |
| N9 | 1 | 0.048 0.778 0.820 | 5 | 5.455 | -0.455 | 19.42 | 1.67 |

For an error bar the charges were found again in r²SCAN with lighter settings: 500 eV, a 3×3×1 mesh, a grid of 108×120×288 points and no rVV10.

```
* Integrated atomic properties
# Integrable properties 1 to 4
# Id   cp   ncp   Name  Z   mult     Volume            Pop             Lap          electrons
  1    1    1      N    7   --   1.41647135E+02  7.44337897E+00 -1.52113644E-01  5.44487048E+00
  2    2    2      N    7   --   1.45480183E+02  7.25313436E+00 -3.31499701E-01  5.20714262E+00
  3    3    3      N    7   --   1.20653540E+02  7.40467979E+00 -6.45237191E+00  5.42143949E+00
  4    4    4      N    7   --   1.37719202E+02  7.41778325E+00  1.77367510E+00  5.44830709E+00
  5    5    5      N    7   --   1.27011075E+02  7.29673520E+00  6.22366510E-01  5.30580311E+00
  6    6    6      N    7   --   1.17919474E+02  7.42046427E+00  3.27650191E-01  5.43518291E+00
  7    7    7      N    7   --   1.12872521E+02  7.36288314E+00  5.91389835E-01  5.38882042E+00
  8    8    8      N    7   --   7.02606771E+01  7.42018300E+00  4.16214201E+00  5.45315461E+00
  9    9    9      N    7   --   1.30976934E+02  7.45651427E+00  3.89241868E-01  5.44999858E+00
  10   10   10     K    19  --   1.79992665E+02  1.76527815E+01  1.51607527E+00  8.29896084E+00
  11   11   11     K    19  --   1.98925502E+02  1.76442273E+01  8.96408176E+00  8.35107274E+00
  12   12   12     K    19  --   2.53000338E+02  1.77532606E+01  5.02106881E-01  8.43342312E+00
  13   13   13     K    19  --   8.98794064E+02  2.08172595E+01  2.71118693E-01  9.75905991E+00
  14   14   14     K    19  --   6.66126722E+02  1.87570026E+01 -2.76420124E-01  9.21566700E+00
  15   15   15     K    19  --   4.21586919E+02  1.78946878E+01  2.06729923E-01  8.68508024E+00
  16   16   16     Rb   37  --   3.48453334E+02  3.52665673E+01 -9.68849185E-01  8.50586811E+00
  17   17   17     Rb   37  --   4.86217625E+02  3.63578575E+01  7.77711326E-02  8.72370231E+00
  18   18   18     Rb   37  --   5.06710041E+02  3.55647082E+01 -7.40777738E-01  8.77749245E+00
  19   19   19     Rb   37  --   4.71784032E+02  3.51958700E+01  1.18561997E+00  8.72406168E+00
  20   20   20     Rb   37  --   7.62587563E+02  4.13034596E+01  2.05912907E-01  9.38614249E+00
  21   21   21     Rb   37  --   2.04665606E+02  3.46419150E+01 -8.81575678E-02  8.23198822E+00
  22   22   22     Rb   37  --   3.06101856E+02  3.48261704E+01  4.72306250E-01  8.40239646E+00
  23   23   23     Cs   55  --   3.50101168E+02  5.46954262E+01 -2.42763738E+00  8.33320154E+00
  24   24   24     Cs   55  --   2.70037690E+02  5.13251288E+01  1.24152108E+00  8.29157317E+00
  25   25   25     Cs   55  --   2.85893442E+02  5.47607263E+01 -2.83622771E-01  8.32613557E+00
  26   26   26     Cs   55  --   2.76228842E+02  5.07555258E+01 -1.11961459E+00  8.29922797E+00
  27   27   27     Cs   55  --   3.49686610E+02  5.54885640E+01 -1.10555153E+00  8.37154674E+00
  28   28   28     Cs   55  --   2.99458199E+02  5.34902919E+01  2.58665106E+00  8.32586739E+00
  29   29   29     Cs   55  --   2.91226197E+02  5.11087460E+01 -2.63028300E-01  8.39536317E+00
  30   30   30     Tl   81  --   3.04773501E+02  7.69754750E+01 -2.33456868E+00  1.56165016E+01
  31   31   31     Tl   81  --   3.23531538E+02  9.08868206E+01  3.03025235E+00  1.56134106E+01
  32   32   32     Tl   81  --   3.08429238E+02  7.81664672E+01 -2.06792906E+00  1.57135441E+01
  33   33   33     Tl   81  --   3.57371132E+02  1.10492854E+02  5.07943314E+00  1.57572873E+01
  34   34   34     Tl   81  --   3.61689654E+02  1.06530900E+02 -1.05975754E+01  1.57402214E+01
  35   35   35     Tl   81  --   3.02598862E+02  7.55093453E+01 -5.78151443E-01  1.55972236E+01
  36   36   36     Tl   81  --   2.84487180E+02  7.43419363E+01 -3.41818078E+00  1.55682645E+01
  37    --   --    ??   --  --   5.48826743E-01  9.91856980E-04  3.84865548E-06  9.95730319E-04
------------------------------------------------------------------------------------------------
  Sum                            1.11755491E+04  1.41468072E+03 -2.14764219E-11  3.29999999E+02
```

critic2 took 15.3 s, reading the grids included, with 16 threads (AMD EPYC).

The error bar is the size of the change in each element's mean. It covers the settings, but neither the functional nor the choice of how to divide space.

| Element | First run (e) | Lighter settings (e) | ± |
| --- | --- | --- | --- |
| Cs | +0.661 | +0.665 | 0.004 |
| Rb | +0.324 | +0.321 | 0.002 |
| K | +0.206 | +0.209 | 0.004 |
| Tl | -0.655 | -0.658 | 0.003 |
| N | -0.393 | -0.395 | 0.002 |

Hirshfeld's rule divides space otherwise. It shares the density at each point among the atoms in proportion to their free, neutral densities, and usually gives smaller charges. Here it was applied to the smooth valence density of the first run.

```
* Integrated atomic properties
# Integrable properties 1 to 4
# Id   cp   ncp   Name  Z   mult     Volume            Pop             Lap          electrons
  1    1    1      N    7   --   9.52622810E+01  7.17858752E+00 -7.06030971E-01  5.15510865E+00
  2    2    2      N    7   --   9.96815616E+01  7.19057767E+00 -6.95120929E-01  5.20750648E+00
  3    3    3      N    7   --   8.91046324E+01  7.15676623E+00 -6.84220163E-01  5.16707459E+00
  4    4    4      N    7   --   9.44293419E+01  7.14410524E+00 -6.87465944E-01  5.17029050E+00
  5    5    5      N    7   --   9.12125062E+01  7.23723970E+00 -7.94371748E-01  5.23979617E+00
  6    6    6      N    7   --   8.91909627E+01  7.15937347E+00 -7.17973354E-01  5.16324287E+00
  7    7    7      N    7   --   8.95459485E+01  7.16300181E+00 -6.88517256E-01  5.16341760E+00
  8    8    8      N    7   --   6.81129212E+01  6.91559019E+00 -3.12830968E-01  4.91433356E+00
  9    9    9      N    7   --   9.28873061E+01  7.24180196E+00 -7.59773541E-01  5.17678625E+00
  10   10   10     K    19  --   2.60890510E+02  1.91091179E+01  6.07857388E-01  8.83759567E+00
  11   11   11     K    19  --   2.95087369E+02  1.86356075E+01  5.19805783E-01  8.87282900E+00
  12   12   12     K    19  --   3.59532532E+02  1.85614386E+01  3.57081022E-01  8.88270699E+00
  13   13   13     K    19  --   5.33573421E+02  1.83568906E+01  2.61931231E-02  9.00471035E+00
  14   14   14     K    19  --   5.56015889E+02  1.87637586E+01  1.53696750E-02  9.00796403E+00
  15   15   15     K    19  --   4.49578511E+02  1.99562404E+01  4.57216407E-01  8.87936582E+00
  16   16   16     Rb   37  --   4.72687863E+02  3.72119762E+01  2.37615554E-01  8.90299791E+00
  17   17   17     Rb   37  --   6.07705710E+02  3.55782986E+01 -3.23421264E-03  8.97894578E+00
  18   18   18     Rb   37  --   5.99832442E+02  3.58459462E+01 -7.83119946E-03  8.97487325E+00
  19   19   19     Rb   37  --   5.47478039E+02  3.70238741E+01  7.09810532E-02  8.93512449E+00
  20   20   20     Rb   37  --   5.80439833E+02  3.60521613E+01 -1.36906374E-02  8.98408871E+00
  21   21   21     Rb   37  --   2.88017610E+02  3.57940426E+01  1.03509473E+00  8.76120052E+00
  22   22   22     Rb   37  --   4.28550764E+02  3.56999557E+01  3.15933976E-01  8.84815423E+00
  23   23   23     Cs   55  --   4.78220031E+02  5.29670398E+01  8.73322432E-01  8.81079747E+00
  24   24   24     Cs   55  --   3.29877286E+02  5.51356605E+01  9.95342059E-01  8.75429282E+00
  25   25   25     Cs   55  --   3.43532389E+02  5.30341287E+01  8.55016144E-01  8.75682874E+00
  26   26   26     Cs   55  --   3.37625540E+02  5.46026548E+01  1.04711822E+00  8.75688004E+00
  27   27   27     Cs   55  --   4.34937511E+02  5.25407710E+01  8.74179499E-01  8.76463266E+00
  28   28   28     Cs   55  --   3.83817907E+02  5.50062693E+01  1.04928683E+00  8.77346117E+00
  29   29   29     Cs   55  --   3.49531207E+02  5.38810748E+01  6.64129946E-01  8.82020202E+00
  30   30   30     Tl   81  --   2.45574460E+02  7.48910326E+01 -5.70363612E-01  1.51865920E+01
  31   31   31     Tl   81  --   2.53338826E+02  7.57795443E+01 -5.59082801E-01  1.51805723E+01
  32   32   32     Tl   81  --   2.35416769E+02  7.57134770E+01 -5.63813627E-01  1.52012529E+01
  33   33   33     Tl   81  --   2.58546005E+02  7.48674106E+01 -5.75951852E-01  1.52149099E+01
  34   34   34     Tl   81  --   2.60768541E+02  7.83381918E+01 -5.93232440E-01  1.52020028E+01
  35   35   35     Tl   81  --   2.45522019E+02  9.39955493E+01 -5.68270353E-01  1.51794376E+01
  36   36   36     Tl   81  --   2.30022644E+02  7.53061134E+01 -4.99768240E-01  1.51700248E+01
------------------------------------------------------------------------------------------------
  Sum                            1.11755491E+04  1.35703527E+03 -3.98736244E-09  3.30000001E+02
```

critic2 took 62.8 s, reading the grids included, with 16 threads (AMD EPYC).

| Element | Valence | Mean N | Hirshfeld charge (e) | Bader charge (e) |
| --- | --- | --- | --- | --- |
| Cs | 9 | 8.777 | +0.223 | +0.661 |
| Rb | 9 | 8.912 | +0.088 | +0.324 |
| K | 9 | 8.914 | +0.086 | +0.206 |
| Tl | 15 | 15.191 | -0.191 | -0.655 |
| N | 5 | 5.151 | -0.151 | -0.393 |

The nominal charges are oxidation states that were assumed with the composition, and not calculated, so they need not be this structure's. Against them the mean Bader charges are Cs +0.66 for +1 (66%), Rb +0.32 for +1 (32%), K +0.21 for +1 (21%), Tl -0.66 for +1 (the opposite sign) and N -0.39 for -3 (13%).

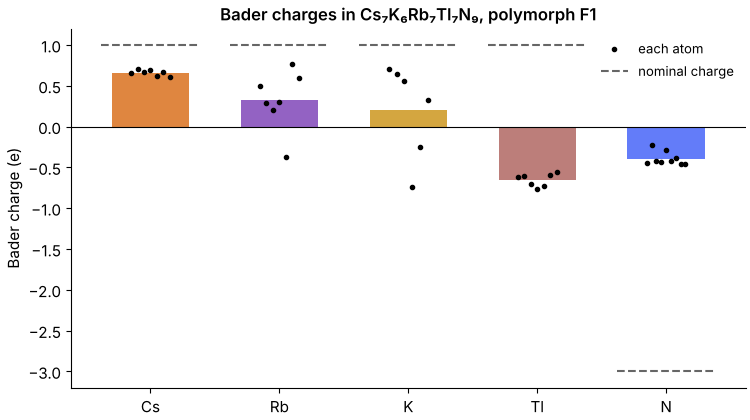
Ordering F1-557 (P1). The Bader charge of each atom (dots) and each element's mean (bars), with the assumed nominal charges (dashed).

Neighbours are pairs with no third atom in the sphere that they span, and within 1.2 times either atom's nearest distance, with each distance scaled by the two covalent radii. A contact with under a fifth of the density of the densest one between the same elements is left out, as is one whose line dips twice. Along each pair's straight line the density of all electrons was interpolated, and its least value found. That lies close to the bond critical point of an unbent bond. It is low where closed shells touch, and higher where electrons are shared. Its place divides the distance into two radii.

| Pair | Distance (Å) | In the cell | Least density (e/Å³) | First radius (Å) | Second radius (Å) |
| --- | --- | --- | --- | --- | --- |
| N1–N7 | 1.164 | 1 | 4.038 | 0.58 | 0.58 |
| N3–N4 | 1.168 | 1 | 4.004 | 0.58 | 0.58 |
| N6–N9 | 1.172 | 1 | 3.950 | 0.59 | 0.59 |
| N2–N8 | 1.184 | 1 | 3.506 | 0.47 | 0.71 |
| N5–N8 | 1.194 | 1 | 3.411 | 0.47 | 0.73 |
| Tl1–Tl7 | 3.142 | 1 | 0.190 | 1.57 | 1.57 |
| Tl3–Tl4 | 3.155 | 1 | 0.190 | 1.58 | 1.58 |
| Tl2–Tl7 | 3.173 | 1 | 0.183 | 1.59 | 1.59 |
| Tl5–Tl7 | 3.173 | 1 | 0.181 | 1.59 | 1.59 |
| Tl4–Tl6 | 3.189 | 1 | 0.187 | 1.59 | 1.59 |
| Tl1–Tl2 | 3.194 | 1 | 0.184 | 1.60 | 1.60 |
| Tl2–Tl6 | 3.203 | 1 | 0.184 | 1.60 | 1.60 |
| Tl6–Tl7 | 3.224 | 1 | 0.171 | 1.61 | 1.61 |
| Tl4–Tl7 | 3.244 | 1 | 0.161 | 1.62 | 1.62 |
| Tl1–Tl5 | 3.259 | 1 | 0.168 | 1.63 | 1.63 |
| Tl1–Tl3 | 3.267 | 1 | 0.161 | 1.63 | 1.63 |
| Tl3–Tl6 | 3.273 | 1 | 0.161 | 1.64 | 1.64 |
| Tl4–Tl5 | 3.273 | 1 | 0.165 | 1.64 | 1.64 |
| Tl3–Tl5 | 3.280 | 1 | 0.158 | 1.64 | 1.64 |
| Tl2–Tl3 | 3.296 | 1 | 0.153 | 1.65 | 1.65 |
| Tl3–Tl7 | 3.386 | 1 | 0.128 | 1.69 | 1.69 |
| Rb6–N1 | 2.894 | 1 | 0.106 | 1.50 | 1.39 |
| Cs6–N7 | 3.056 | 1 | 0.116 | 1.65 | 1.41 |
| Cs6–N4 | 3.072 | 1 | 0.110 | 1.69 | 1.38 |
| Cs1–N7 | 3.073 | 1 | 0.101 | 1.69 | 1.38 |
| Cs3–N5 | 3.112 | 1 | 0.094 | 1.71 | 1.40 |
| Cs1–N4 | 3.126 | 1 | 0.090 | 1.69 | 1.44 |
| Cs5–N1 | 3.143 | 1 | 0.093 | 1.73 | 1.41 |
| Cs6–N3 | 3.166 | 1 | 0.092 | 1.71 | 1.46 |
| Cs6–N1 | 3.190 | 1 | 0.089 | 1.72 | 1.47 |
| Cs1–N2 | 3.228 | 1 | 0.077 | 1.74 | 1.48 |
| Cs1–N6 | 3.230 | 1 | 0.080 | 1.74 | 1.49 |
| Cs1–N9 | 3.238 | 1 | 0.080 | 1.75 | 1.49 |
| Cs6–N6 | 3.262 | 1 | 0.074 | 1.79 | 1.47 |
| Cs6–N8 | 3.294 | 1 | 0.060 | 1.84 | 1.45 |
| K6–N3 | 2.875 | 1 | 0.087 | 1.44 | 1.44 |
| K6–N2 | 3.009 | 1 | 0.066 | 1.50 | 1.50 |
| K3–Tl4 | 3.517 | 1 | 0.068 | 1.55 | 1.97 |
| K2–Tl5 | 3.526 | 1 | 0.062 | 1.59 | 1.94 |
| K2–Tl4 | 3.584 | 1 | 0.062 | 1.58 | 2.01 |
| K1–Tl1 | 3.585 | 1 | 0.053 | 1.61 | 1.97 |
| K1–Tl5 | 3.622 | 1 | 0.051 | 1.63 | 1.99 |
| K2–Tl6 | 3.637 | 1 | 0.058 | 1.60 | 2.04 |
| K1–Tl3 | 3.650 | 1 | 0.058 | 1.61 | 2.04 |
| K2–Tl1 | 3.671 | 1 | 0.052 | 1.62 | 2.06 |
| K1–Tl7 | 3.696 | 1 | 0.053 | 1.63 | 2.07 |
| K3–Tl3 | 3.718 | 1 | 0.051 | 1.64 | 2.08 |
| K2–Tl3 | 3.744 | 1 | 0.053 | 1.61 | 2.13 |
| K1–Tl6 | 3.795 | 1 | 0.048 | 1.63 | 2.16 |
| K3–Tl5 | 3.810 | 1 | 0.048 | 1.64 | 2.17 |
| K1–Tl2 | 3.935 | 1 | 0.040 | 1.69 | 2.24 |
| Cs3–Tl1 | 3.716 | 1 | 0.072 | 1.82 | 1.90 |
| Cs2–Tl6 | 3.745 | 1 | 0.065 | 1.84 | 1.91 |
| Cs7–Tl2 | 3.858 | 1 | 0.058 | 1.89 | 1.97 |
| Cs7–Tl4 | 3.863 | 1 | 0.056 | 1.89 | 1.97 |
| Cs7–Tl7 | 3.912 | 1 | 0.059 | 1.88 | 2.03 |
| Cs7–Tl6 | 3.940 | 1 | 0.052 | 1.93 | 2.01 |
| Cs2–Tl7 | 3.967 | 1 | 0.057 | 1.90 | 2.06 |
| Cs4–Tl2 | 3.974 | 1 | 0.056 | 1.91 | 2.07 |
| Cs4–Tl7 | 4.016 | 1 | 0.049 | 1.93 | 2.09 |
| Cs7–Tl3 | 4.017 | 1 | 0.053 | 1.93 | 2.09 |
| Cs2–Tl1 | 4.027 | 1 | 0.054 | 1.93 | 2.09 |
| Cs7–Tl1 | 4.035 | 1 | 0.054 | 1.94 | 2.10 |
| Cs3–Tl6 | 4.115 | 1 | 0.050 | 1.98 | 2.14 |
| Cs2–Tl2 | 4.122 | 1 | 0.044 | 1.98 | 2.14 |
| Cs3–Tl2 | 4.138 | 1 | 0.048 | 1.94 | 2.19 |
| Cs7–Tl5 | 4.210 | 1 | 0.042 | 2.02 | 2.19 |
| Cs3–Tl7 | 4.574 | 1 | 0.032 | 2.10 | 2.47 |
| Rb1–Tl4 | 3.751 | 1 | 0.053 | 1.73 | 2.03 |
| Rb7–Tl6 | 3.764 | 1 | 0.051 | 1.77 | 1.99 |
| Rb1–Tl5 | 3.782 | 1 | 0.051 | 1.74 | 2.04 |
| Rb6–Tl2 | 3.794 | 1 | 0.052 | 1.75 | 2.05 |
| Rb6–Tl1 | 3.887 | 1 | 0.048 | 1.79 | 2.10 |
| Rb7–Tl5 | 4.001 | 1 | 0.042 | 1.80 | 2.20 |
| Rb1–Tl3 | 4.015 | 1 | 0.043 | 1.81 | 2.21 |
| Rb7–Tl4 | 4.021 | 1 | 0.039 | 1.85 | 2.17 |
| Rb7–Tl3 | 4.100 | 1 | 0.040 | 1.84 | 2.25 |
| Rb4–Tl4 | 4.186 | 1 | 0.036 | 1.84 | 2.34 |
| Cs2–Cs4 | 3.899 | 1 | 0.041 | 1.95 | 1.95 |
| Cs3–Cs7 | 3.953 | 1 | 0.037 | 1.98 | 1.98 |
| Cs4–Cs5 | 4.095 | 1 | 0.029 | 2.05 | 2.05 |
| Cs2–Cs3 | 4.209 | 1 | 0.024 | 2.10 | 2.10 |
| Cs5–Cs6 | 4.314 | 1 | 0.023 | 2.16 | 2.16 |
| Cs3–Cs6 | 4.380 | 1 | 0.018 | 2.19 | 2.19 |
| Cs3–Cs4 | 4.487 | 1 | 0.014 | 2.24 | 2.24 |
| Cs2–Cs7 | 4.597 | 1 | 0.016 | 2.30 | 2.30 |
| Cs2–Rb6 | 3.963 | 1 | 0.026 | 2.06 | 1.90 |
| Cs5–Rb6 | 4.163 | 1 | 0.017 | 2.16 | 2.00 |
| Cs7–Rb7 | 4.175 | 1 | 0.019 | 2.17 | 2.00 |
| Cs4–Rb6 | 4.274 | 1 | 0.018 | 2.22 | 2.05 |
| Cs7–K2 | 3.805 | 1 | 0.028 | 2.09 | 1.71 |
| Cs3–K1 | 3.911 | 1 | 0.022 | 2.11 | 1.80 |
| Cs5–K6 | 4.311 | 1 | 0.012 | 2.33 | 1.98 |
| Cs4–K1 | 4.373 | 1 | 0.015 | 2.41 | 1.97 |
| Cs7–K1 | 4.375 | 1 | 0.016 | 2.36 | 2.01 |
| Cs7–K3 | 4.446 | 1 | 0.016 | 2.40 | 2.05 |
| K1–K2 | 3.888 | 1 | 0.019 | 1.94 | 1.94 |
| K1–K3 | 4.003 | 1 | 0.018 | 2.00 | 2.00 |
| K2–K3 | 4.320 | 1 | 0.016 | 2.16 | 2.16 |
| K4–K5 | 4.573 | 1 | 0.016 | 2.38 | 2.20 |
| K2–Rb1 | 4.199 | 1 | 0.017 | 2.02 | 2.18 |
| K2–Rb7 | 4.228 | 1 | 0.018 | 2.03 | 2.20 |
| K3–Rb4 | 4.442 | 1 | 0.016 | 2.13 | 2.31 |
| K2–Rb4 | 4.499 | 1 | 0.015 | 2.16 | 2.34 |
| K3–Rb5 | 4.536 | 1 | 0.017 | 2.13 | 2.40 |
| K3–Rb1 | 4.541 | 1 | 0.014 | 2.23 | 2.32 |
| K3–Rb1 | 4.566 | 1 | 0.019 | 2.24 | 2.33 |
| K3–Rb7 | 4.571 | 1 | 0.012 | 2.19 | 2.38 |
| Rb1–Rb4 | 4.505 | 1 | 0.014 | 2.25 | 2.25 |

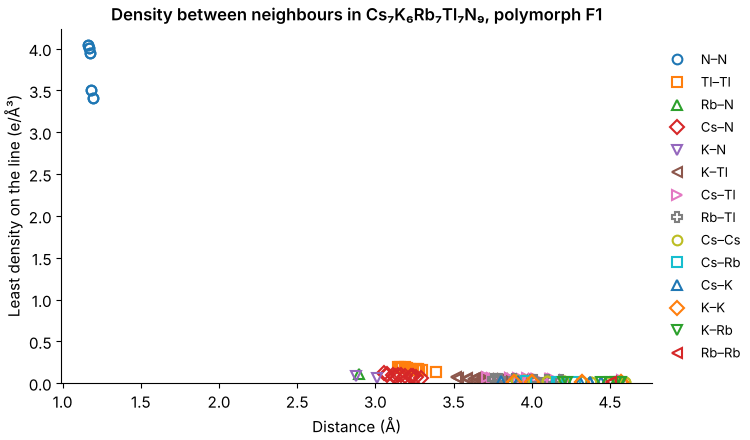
Ordering F1-557 (P1). The least electron density on the straight line between each pair of neighbours, against their distance.

This is the density in e/Å³ along the densest contact of each pair of elements, against the share of the way from the first atom to the second.

| Share | N–N, 1.16 Å | Tl–Tl, 3.14 Å | Rb–N, 2.89 Å | Cs–N, 3.06 Å | K–N, 2.88 Å | K–Tl, 3.52 Å | Cs–Tl, 3.72 Å | Rb–Tl, 3.75 Å | Cs–Cs, 3.90 Å | Cs–Rb, 3.96 Å | Cs–K, 3.81 Å | K–K, 3.89 Å | K–Rb, 4.57 Å | Rb–Rb, 4.51 Å |
| --- | --- | --- | --- | --- | --- | --- | --- | --- | --- | --- | --- | --- | --- | --- |
| 0.15 | 19 | 16.1 | 8.86 | 16.2 | 4.48 | 3.55 | 6.53 | 3.38 | 5.18 | 4.8 | 5.82 | 3.01 | 2.02 | 2.2 |
| 0.20 | 7.61 | 6.2 | 3.13 | 4.21 | 3.08 | 1.85 | 1.97 | 1.69 | 1.72 | 1.64 | 1.85 | 1.32 | 0.665 | 0.939 |
| 0.25 | 5.09 | 2.34 | 1.85 | 1.81 | 1.74 | 0.785 | 1.01 | 0.795 | 0.89 | 0.852 | 0.964 | 0.493 | 0.2 | 0.346 |
| 0.30 | 4.49 | 0.98 | 1.06 | 1.06 | 0.864 | 0.316 | 0.53 | 0.343 | 0.446 | 0.422 | 0.496 | 0.177 | 0.066 | 0.123 |
| 0.35 | 4.29 | 0.485 | 0.569 | 0.629 | 0.412 | 0.137 | 0.264 | 0.149 | 0.211 | 0.198 | 0.241 | 0.0685 | 0.0306 | 0.0469 |
| 0.40 | 4.15 | 0.289 | 0.296 | 0.358 | 0.2 | 0.0778 | 0.136 | 0.0749 | 0.0999 | 0.092 | 0.115 | 0.0328 | 0.0219 | 0.0231 |
| 0.45 | 4.07 | 0.21 | 0.163 | 0.207 | 0.112 | 0.068 | 0.0833 | 0.0538 | 0.0533 | 0.0455 | 0.0577 | 0.0219 | 0.0198 | 0.0159 |
| 0.50 | 4.04 | 0.19 | 0.111 | 0.134 | 0.0874 | 0.0823 | 0.0724 | 0.0574 | 0.041 | 0.0283 | 0.0339 | 0.0194 | 0.0194 | 0.0143 |
| 0.55 | 4.07 | 0.212 | 0.113 | 0.116 | 0.103 | 0.117 | 0.0893 | 0.0788 | 0.0537 | 0.0285 | 0.0278 | 0.0219 | 0.0204 | 0.0159 |
| 0.60 | 4.15 | 0.293 | 0.164 | 0.146 | 0.16 | 0.182 | 0.136 | 0.124 | 0.101 | 0.0484 | 0.0374 | 0.0328 | 0.0256 | 0.0229 |
| 0.65 | 4.27 | 0.491 | 0.282 | 0.233 | 0.273 | 0.312 | 0.236 | 0.217 | 0.213 | 0.11 | 0.0782 | 0.0684 | 0.0453 | 0.0466 |
| 0.70 | 4.48 | 0.983 | 0.517 | 0.414 | 0.489 | 0.606 | 0.465 | 0.433 | 0.448 | 0.27 | 0.202 | 0.177 | 0.113 | 0.122 |
| 0.75 | 5.07 | 2.33 | 0.976 | 0.777 | 0.896 | 1.39 | 1.07 | 1.01 | 0.893 | 0.657 | 0.55 | 0.491 | 0.319 | 0.344 |
| 0.80 | 7.58 | 6.19 | 1.78 | 1.44 | 1.59 | 3.85 | 3.02 | 2.9 | 1.72 | 1.47 | 1.43 | 1.32 | 0.888 | 0.938 |
| 0.85 | 19.2 | 16.1 | 3.02 | 2.51 | 2.62 | 11.5 | 9.59 | 9.3 | 5.18 | 2.96 | 3.13 | 3.01 | 2.13 | 2.2 |

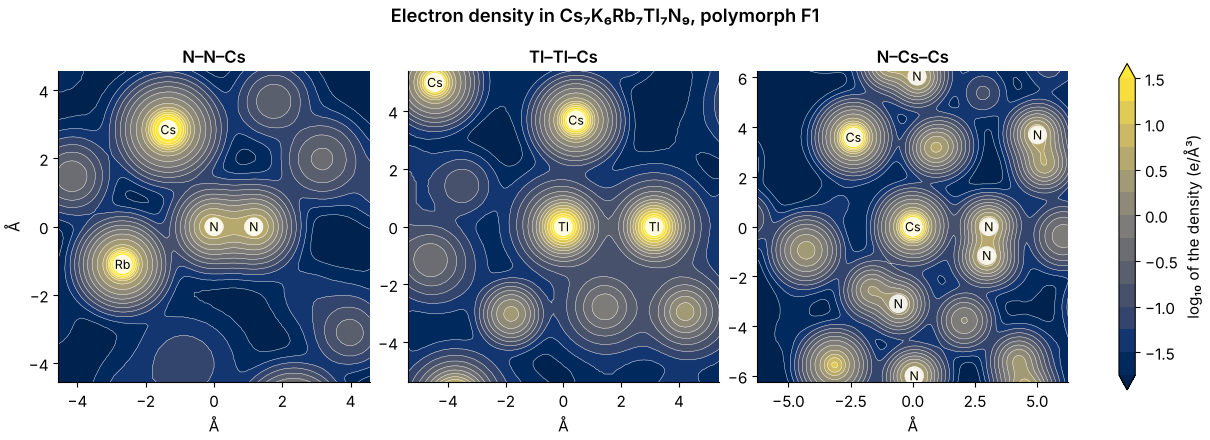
Ordering F1-557 (P1). The density of all electrons in planes through N–N–Cs, Tl–Tl–Cs and N–Cs–Cs, with contours a quarter of a decade apart. Atoms within 0.35 Å of a plane are labelled.

The electron localisation function, ELF, is near 1 where electrons pair, 0.5 in a uniform gas, and near 0 between closed shells. It was found from the smooth valence orbitals on a grid of 54×56×140 points, so it is only qualitative near a nucleus, and means nothing inside the cores. These are its values along the same lines.

| Share | N–N | Tl–Tl | Rb–N | Cs–N | K–N | K–Tl | Cs–Tl | Rb–Tl | Cs–Cs | Cs–Rb | Cs–K | K–K | K–Rb | Rb–Rb |
| --- | --- | --- | --- | --- | --- | --- | --- | --- | --- | --- | --- | --- | --- | --- |
| 0.25 | 0.48 | 0.25 | 0.89 | 0.89 | 0.87 | 0.81 | 0.89 | 0.86 | 0.90 | 0.90 | 0.91 | 0.77 | 0.48 | 0.76 |
| 0.30 | 0.64 | 0.35 | 0.87 | 0.90 | 0.83 | 0.53 | 0.83 | 0.69 | 0.85 | 0.85 | 0.86 | 0.46 | 0.09 | 0.44 |
| 0.35 | 0.77 | 0.33 | 0.80 | 0.85 | 0.66 | 0.15 | 0.65 | 0.31 | 0.71 | 0.74 | 0.75 | 0.11 | 0.03 | 0.11 |
| 0.40 | 0.84 | 0.26 | 0.53 | 0.72 | 0.28 | 0.04 | 0.28 | 0.07 | 0.33 | 0.45 | 0.49 | 0.03 | 0.04 | 0.03 |
| 0.45 | 0.87 | 0.23 | 0.16 | 0.37 | 0.06 | 0.07 | 0.08 | 0.04 | 0.05 | 0.11 | 0.15 | 0.02 | 0.08 | 0.03 |
| 0.50 | 0.87 | 0.24 | 0.04 | 0.10 | 0.03 | 0.22 | 0.07 | 0.09 | 0.02 | 0.02 | 0.03 | 0.02 | 0.09 | 0.04 |
| 0.55 | 0.87 | 0.25 | 0.05 | 0.06 | 0.09 | 0.41 | 0.18 | 0.23 | 0.06 | 0.01 | 0.01 | 0.02 | 0.05 | 0.03 |
| 0.60 | 0.84 | 0.27 | 0.28 | 0.14 | 0.35 | 0.43 | 0.34 | 0.33 | 0.35 | 0.08 | 0.02 | 0.03 | 0.03 | 0.03 |
| 0.65 | 0.76 | 0.34 | 0.68 | 0.44 | 0.64 | 0.41 | 0.37 | 0.34 | 0.73 | 0.41 | 0.14 | 0.11 | 0.06 | 0.10 |
| 0.70 | 0.63 | 0.36 | 0.87 | 0.68 | 0.77 | 0.43 | 0.41 | 0.38 | 0.86 | 0.73 | 0.52 | 0.45 | 0.34 | 0.44 |
| 0.75 | 0.48 | 0.25 | 0.92 | 0.79 | 0.82 | 0.36 | 0.39 | 0.38 | 0.91 | 0.86 | 0.79 | 0.76 | 0.72 | 0.76 |

| Pair | Mean ELF where the density is least |
| --- | --- |
| N–N | 0.82 |
| Tl–Tl | 0.24 |
| Rb–N | 0.04 |
| Cs–N | 0.04 |
| K–N | 0.03 |
| K–Tl | 0.05 |
| Cs–Tl | 0.06 |
| Rb–Tl | 0.05 |
| Cs–Cs | 0.01 |
| Cs–Rb | 0.01 |
| Cs–K | 0.01 |
| K–K | 0.09 |
| K–Rb | 0.07 |
| Rb–Rb | 0.04 |

Its maxima above 0.6 that lie over 0.45 Å from every nucleus mark bonding pairs, lone pairs, or the closed outer shell of an anion or a cation. One this close to a heavy atom can lie inside its core. In a void with almost no density the function is unreliable. Those over 0.5 Å beyond the nearest atom's covalent radius aren't listed. This is the highest beside each site.

| Nearest site | ELF | Fractional position | Distance (Å) | Next nearest | Its distance (Å) |
| --- | --- | --- | --- | --- | --- |
| N1 | 0.93 | 0.222 0.321 0.821 | 0.68 | N7 | 1.79 |
| N7 | 0.93 | 0.296 0.036 0.836 | 0.68 | N1 | 1.79 |
| N4 | 0.93 | 0.870 0.179 0.900 | 0.63 | N3 | 1.80 |
| N3 | 0.92 | 0.611 0.375 0.857 | 0.62 | N4 | 1.78 |
| N6 | 0.92 | 0.000 0.964 0.779 | 0.66 | N9 | 1.80 |
| N9 | 0.92 | 0.074 0.696 0.821 | 0.69 | N6 | 1.84 |
| Cs4 | 0.91 | 0.852 0.339 0.729 | 0.89 | N5 | 3.17 |
| Cs3 | 0.91 | 0.796 0.804 0.729 | 0.90 | N5 | 2.54 |
| Cs7 | 0.91 | 0.907 0.125 0.571 | 0.87 | Tl7 | 3.46 |
| Cs2 | 0.91 | 0.407 0.857 0.693 | 0.87 | Tl6 | 3.13 |
| Cs6 | 0.91 | 0.574 0.054 0.886 | 0.88 | N7 | 2.87 |
| Cs5 | 0.91 | 0.056 0.518 0.900 | 0.88 | N9 | 2.91 |
| Cs1 | 0.91 | 0.185 0.875 0.957 | 0.88 | N2 | 3.12 |
| N2 | 0.90 | 0.463 0.643 0.900 | 0.70 | N8 | 1.77 |
| N5 | 0.90 | 0.704 0.589 0.779 | 0.69 | N8 | 1.73 |
| Rb6 | 0.90 | 0.296 0.482 0.779 | 0.75 | N1 | 2.52 |
| Rb7 | 0.90 | 0.648 0.018 0.414 | 0.74 | Tl4 | 3.60 |
| Rb4 | 0.90 | 0.185 0.018 0.286 | 0.76 | Rb3 | 4.19 |
| Rb2 | 0.90 | 0.167 0.321 0.100 | 0.76 | Rb3 | 4.26 |
| Rb1 | 0.90 | 0.352 0.393 0.371 | 0.77 | Tl4 | 3.38 |
| Rb3 | 0.90 | 0.222 0.768 0.114 | 0.76 | Cs1 | 4.49 |
| Rb5 | 0.89 | 0.685 0.625 0.243 | 0.74 | K5 | 4.18 |
| K6 | 0.88 | 0.537 0.411 0.007 | 0.66 | N3 | 3.41 |
| K3 | 0.88 | 0.870 0.393 0.407 | 0.68 | Tl4 | 3.31 |
| K2 | 0.88 | 0.278 0.821 0.500 | 0.67 | Cs7 | 3.14 |
| K1 | 0.88 | 0.759 0.464 0.579 | 0.69 | Tl3 | 3.35 |
| K5 | 0.88 | 0.648 0.179 0.236 | 0.67 | Rb1 | 4.44 |
| K4 | 0.88 | 0.741 0.821 0.071 | 0.67 | Rb5 | 4.29 |
| N8 | 0.84 | 0.630 0.661 0.821 | 0.56 | N5 | 0.66 |

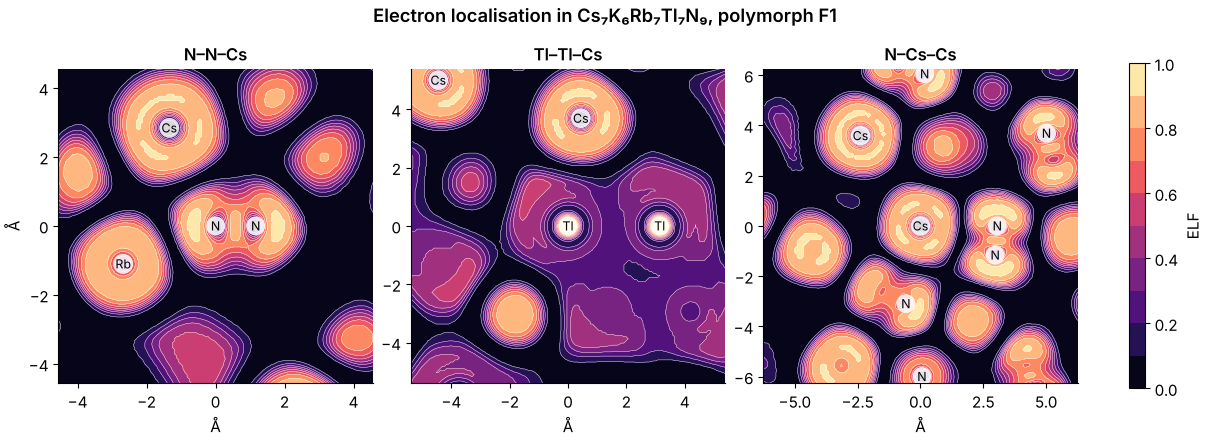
Ordering F1-557 (P1). The electron localisation function of the valence electrons in planes through N–N–Cs, Tl–Tl–Cs and N–Cs–Cs. Atoms within 0.35 Å of a plane are labelled, and values inside their cores mean nothing. Any specks or ragged edges where the density is low are numerical noise.

VASP averages an electron's electrostatic energy in the smooth density over a small sphere round each nucleus. Between atoms of one element, a lower energy tends to bind the core electrons more tightly. It isn't a core level, which also feels exchange and correlation, and the true shape of the atom's own shells inside its sphere. So calculated core levels can split by more or less. These are VASP's values in eV, with the atoms in order of atomic number.

```
 average (electrostatic) potential at core
       1-127.6721       2-127.2623       3-127.4972       4-127.6150       5-127.1896
       6-127.5510       7-127.5887       8-131.0077       9-127.5020      10 -86.1478
      11 -86.1491      12 -86.3969      13 -86.6516      14 -86.6908      15 -86.6481
      16 -61.1221      17 -61.3994      18 -61.4517      19 -61.3682      20 -61.3943
      21 -60.9585      22 -61.1452      23 -78.1188      24 -78.2882      25 -78.3186
      26 -78.1929      27 -78.7082      28 -78.3188      29 -78.0126      30 -57.0107
      31 -56.9757      32 -56.9494      33 -57.0378      34 -56.9642      35 -57.0052
      36 -56.9826
```

| Site | Energy at the core (eV) | Below the element's mean (eV) | Madelung potential of the Bader charges (V) | Of the nominal charges (V) |
| --- | --- | --- | --- | --- |
| Cs1 | -78.119 | -0.16 | -4.64 | -85.05 |
| Cs2 | -78.288 | +0.01 | -5.80 | -51.71 |
| Cs3 | -78.319 | +0.04 | -4.80 | -38.32 |
| Cs4 | -78.193 | -0.09 | -5.58 | -69.99 |
| Cs5 | -78.708 | +0.43 | -4.39 | -91.73 |
| Cs6 | -78.319 | +0.04 | -5.82 | -98.24 |
| Cs7 | -78.013 | -0.27 | -4.61 | +29.84 |
| K1 | -86.148 | -0.30 | -5.45 | +22.93 |
| K2 | -86.149 | -0.30 | -3.86 | +52.76 |
| K3 | -86.397 | -0.05 | -2.16 | +57.45 |
| Rb1 | -61.122 | -0.14 | -1.41 | +56.06 |
| K4 | -86.652 | +0.20 | +3.59 | -22.10 |
| Rb2 | -61.399 | +0.14 | -0.48 | -7.25 |
| Rb3 | -61.452 | +0.19 | -0.04 | +9.80 |
| Rb4 | -61.368 | +0.11 | +0.76 | +49.73 |
| Rb5 | -61.394 | +0.13 | +3.31 | +38.28 |
| K5 | -86.691 | +0.24 | +2.37 | +27.98 |
| Rb6 | -60.959 | -0.30 | -6.60 | -85.11 |
| K6 | -86.648 | +0.20 | -2.31 | -64.51 |
| Rb7 | -61.145 | -0.12 | -2.14 | +56.61 |
| Tl1 | -57.011 | +0.02 | +0.19 | +10.47 |
| Tl2 | -56.976 | -0.01 | -0.23 | -8.90 |
| Tl3 | -56.949 | -0.04 | -0.06 | +48.16 |
| Tl4 | -57.038 | +0.05 | +1.89 | +55.71 |
| Tl5 | -56.964 | -0.03 | +1.68 | +49.68 |
| Tl6 | -57.005 | +0.02 | +0.29 | +30.63 |
| Tl7 | -56.983 | -0.01 | -2.06 | +16.68 |
| N1 | -127.672 | -0.20 | +0.38 | -80.68 |
| N2 | -127.262 | -0.61 | -2.16 | -93.22 |
| N3 | -127.497 | -0.38 | -0.58 | -90.73 |
| N4 | -127.615 | -0.26 | -0.06 | -86.38 |
| N5 | -127.190 | -0.69 | -1.02 | -82.65 |
| N6 | -127.551 | -0.33 | -0.05 | -78.81 |
| N7 | -127.589 | -0.29 | -0.52 | -84.85 |
| N8 | -131.008 | +3.13 | -0.79 | -110.14 |
| N9 | -127.502 | -0.37 | +0.66 | -81.93 |

The Madelung potentials are Ewald sums over point charges at the other nuclei. A higher one binds electrons more tightly, but it leaves out the atom's own charge and the shapes of its neighbours, so it need not follow small shifts. Their energy, E = ½ Σ qV, is -0.61 eV per atom with the Bader charges and 32.75 with the nominal ones.

### Ordering F1-1 (P1)

The cell has 36 atoms, and these vectors in Å, which fix the axes x, y and z and all fractional coordinates: a₁ = (8.4865, 0.0000, 0.0000); a₂ = (3.5839, 8.3024, 0.0000); a₃ = (1.2884, 1.8104, 23.5042). The density is that of r²SCAN+rVV10 in VASP at 600 eV, on a 5×4×2 mesh of k-points, and is tabulated on a grid of 128×144×360 points.

```
       N       E                     dE             d eps       ncg     rms          rms(c)
DAV:   1    -0.828638848680E+03   -0.82864E+03   -0.12004E+02 13384   0.321E+01    0.345E+01
DAV:   2    -0.824911355849E+03    0.37275E+01   -0.22904E+02 15376   0.517E+01    0.388E+01
DAV:   3    -0.800556293769E+03    0.24355E+02   -0.86615E+01 13432   0.226E+01    0.154E+01
DAV:   4    -0.798410953518E+03    0.21453E+01   -0.35369E+01 14024   0.127E+01    0.127E+01
DAV:   5    -0.798923991932E+03   -0.51304E+00   -0.21930E+01 14192   0.129E+01    0.973E+00
DAV:   6    -0.798234003585E+03    0.68999E+00   -0.69812E+00 14648   0.563E+00    0.681E+00
DAV:   7    -0.797597307788E+03    0.63670E+00   -0.37745E+00 12824   0.365E+00    0.573E+00
DAV:   8    -0.797480257081E+03    0.11705E+00   -0.14205E+00 14488   0.246E+00    0.745E+00
DAV:   9    -0.797577203669E+03   -0.96947E-01   -0.69249E-01 13816   0.166E+00    0.782E+00
DAV:  10    -0.797487480799E+03    0.89723E-01   -0.71229E-01 14736   0.212E+00    0.130E+01
DAV:  11    -0.798499920206E+03   -0.10124E+01   -0.30457E+00 15584   0.402E+00    0.257E+01
DAV:  12    -0.798535391231E+03   -0.35471E-01   -0.46991E-01 12976   0.149E+00    0.275E+01
DAV:  13    -0.798617707357E+03   -0.82316E-01   -0.96964E-02 15360   0.658E-01    0.296E+01
DAV:  14    -0.798865880329E+03   -0.24817E+00   -0.15548E-01 14152   0.538E-01    0.320E+01
DAV:  15    -0.798807157782E+03    0.58723E-01   -0.20914E-02 13024   0.346E-01    0.328E+01
DAV:  16    -0.798792517629E+03    0.14640E-01   -0.45658E-03 13488   0.250E-01    0.322E+01
DAV:  17    -0.797361019539E+03    0.14315E+01   -0.86642E+00 14296   0.544E+00    0.901E+00
DAV:  18    -0.797556964926E+03   -0.19595E+00   -0.55327E-01 11896   0.182E+00    0.977E+00
DAV:  19    -0.797564533546E+03   -0.75686E-02   -0.60301E-02 15176   0.746E-01    0.104E+01
DAV:  20    -0.797630150548E+03   -0.65617E-01   -0.57504E-02 14952   0.631E-01    0.920E+00
DAV:  21    -0.797734022034E+03   -0.10387E+00   -0.13206E-01 14904   0.936E-01    0.530E+00
DAV:  22    -0.797748488487E+03   -0.14466E-01   -0.98270E-02 14960   0.117E+00    0.131E+01
DAV:  23    -0.797556359822E+03    0.19213E+00   -0.32814E-01 14136   0.145E+00    0.102E+01
DAV:  24    -0.797547509665E+03    0.88502E-02   -0.13577E-01 14344   0.902E-01    0.131E+01
DAV:  25    -0.797559101558E+03   -0.11592E-01   -0.32380E-02 14288   0.482E-01    0.141E+01
DAV:  26    -0.797562476252E+03   -0.33747E-02   -0.34478E-03 14040   0.189E-01    0.143E+01
DAV:  27    -0.797576315481E+03   -0.13839E-01   -0.22923E-03 13376   0.110E-01    0.145E+01
DAV:  28    -0.797543671774E+03    0.32644E-01   -0.15948E-02 15032   0.346E-01    0.151E+01
DAV:  29    -0.797541896310E+03    0.17755E-02   -0.17055E-03 12200   0.104E-01    0.150E+01
DAV:  30    -0.797543708014E+03   -0.18117E-02   -0.71165E-04 12488   0.938E-02    0.149E+01
DAV:  31    -0.797505954020E+03    0.37754E-01   -0.60067E-02 14336   0.102E+00    0.166E+01
DAV:  32    -0.797511453491E+03   -0.54995E-02   -0.26470E-02 13872   0.396E-01    0.176E+01
DAV:  33    -0.797498369964E+03    0.13084E-01   -0.10879E-02 12960   0.343E-01    0.159E+01
DAV:  34    -0.797486325148E+03    0.12045E-01   -0.12193E-02 14280   0.277E-01    0.153E+01
DAV:  35    -0.797484431399E+03    0.18937E-02   -0.43098E-03 14392   0.197E-01    0.153E+01
DAV:  36    -0.797483405953E+03    0.10254E-02   -0.83337E-04 13016   0.778E-02    0.152E+01
DAV:  37    -0.797482664893E+03    0.74106E-03   -0.12898E-04 10304   0.433E-02    0.150E+01
DAV:  38    -0.797486216087E+03   -0.35512E-02   -0.52378E-02 14824   0.833E-01    0.991E+00
DAV:  39    -0.797462839707E+03    0.23376E-01   -0.24060E-01 14800   0.170E+00    0.580E+00
DAV:  40    -0.797463532064E+03   -0.69236E-03   -0.30535E-02 12512   0.446E-01    0.622E+00
DAV:  41    -0.797462313036E+03    0.12190E-02   -0.30394E-03 14128   0.208E-01    0.610E+00
DAV:  42    -0.797461097504E+03    0.12155E-02   -0.16027E-03 13056   0.128E-01    0.595E+00
DAV:  43    -0.797458944763E+03    0.21527E-02   -0.14692E-02 13512   0.248E-01    0.545E+00
DAV:  44    -0.797459144565E+03   -0.19980E-03   -0.46574E-03 13680   0.209E-01    0.392E+00
DAV:  45    -0.797458477319E+03    0.66725E-03   -0.13150E-03 13360   0.122E-01    0.350E+00
DAV:  46    -0.797458047248E+03    0.43007E-03   -0.35776E-03 14496   0.198E-01    0.360E+00
DAV:  47    -0.797459841578E+03   -0.17943E-02   -0.33365E-03 13536   0.243E-01    0.428E+00
DAV:  48    -0.797460109592E+03   -0.26801E-03   -0.14432E-03 13768   0.122E-01    0.422E+00
DAV:  49    -0.797458951851E+03    0.11577E-02   -0.97080E-04 13720   0.104E-01    0.373E+00
DAV:  50    -0.797456415599E+03    0.25363E-02   -0.22151E-03 14360   0.130E-01    0.289E+00
DAV:  51    -0.797453390836E+03    0.30248E-02   -0.15472E-03 14160   0.123E-01    0.246E+00
DAV:  52    -0.797451991734E+03    0.13991E-02   -0.34008E-03 14384   0.178E-01    0.278E+00
DAV:  53    -0.797451251709E+03    0.74002E-03   -0.70311E-04 11392   0.714E-02    0.261E+00
DAV:  54    -0.797449218847E+03    0.20329E-02   -0.18196E-03 13888   0.147E-01    0.221E+00
DAV:  55    -0.797447721949E+03    0.14969E-02   -0.12573E-03 14024   0.127E-01    0.195E+00
DAV:  56    -0.797446707304E+03    0.10146E-02   -0.14007E-03 14304   0.156E-01    0.207E+00
DAV:  57    -0.797447460339E+03   -0.75303E-03   -0.72081E-04 12472   0.113E-01    0.255E+00
DAV:  58    -0.797446669082E+03    0.79126E-03   -0.60815E-04 12528   0.106E-01    0.244E+00
DAV:  59    -0.797446007795E+03    0.66129E-03   -0.88539E-04 13288   0.947E-02    0.194E+00
DAV:  60    -0.797445903646E+03    0.10415E-03   -0.16464E-04 11864   0.492E-02    0.159E+00
DAV:  61    -0.797445887800E+03    0.15846E-04   -0.55420E-05  9760   0.264E-02    0.133E+00
DAV:  62    -0.797446249647E+03   -0.36185E-03   -0.56626E-04 12680   0.563E-02    0.122E+00
DAV:  63    -0.797445673484E+03    0.57616E-03   -0.52645E-04 12264   0.113E-01    0.691E-01
DAV:  64    -0.797445513062E+03    0.16042E-03   -0.37013E-04 12736   0.584E-02    0.381E-01
DAV:  65    -0.797445457756E+03    0.55306E-04   -0.60267E-05 10152   0.312E-02    0.300E-01
DAV:  66    -0.797445415294E+03    0.42462E-04   -0.46314E-05  9040   0.255E-02    0.278E-01
DAV:  67    -0.797445351912E+03    0.63382E-04   -0.35817E-04 13008   0.803E-02    0.634E-02
DAV:  68    -0.797445358812E+03   -0.68997E-05   -0.64116E-05 11048   0.283E-02
   1 F= -.79744536E+03 E0= -.79739701E+03  d E =-.966957E-01
```

This is critic2's table, with the atoms in order of atomic number. Volumes are in bohr³, each of 0.14818 Å³. The last column has the valence electrons in each basin, and the columns cp, ncp and mult, which label the sites, aren't used. Nor are Pop and Lap, the sums of the whole density and its Laplacian, which the cusps spoil.

```
* Integrated atomic properties
# Integrable properties 1 to 4
# Id   cp   ncp   Name  Z   mult     Volume            Pop             Lap          electrons
  1    1    1      N    7   --   1.42091065E+02  7.49224015E+00 -2.18877811E-01  5.49505633E+00
  2    2    2      N    7   --   1.46235544E+02  7.23758933E+00 -7.69939578E-02  5.22796141E+00
  3    3    3      N    7   --   1.12957414E+02  7.34411764E+00  3.02588590E-01  5.33440248E+00
  4    4    4      N    7   --   1.52235534E+02  7.43612611E+00  2.44732607E-01  5.39542155E+00
  5    5    5      N    7   --   1.30492414E+02  7.25875328E+00 -1.33894973E-01  5.27939547E+00
  6    6    6      N    7   --   1.10334115E+02  7.42485108E+00 -3.81848779E-01  5.38482636E+00
  7    7    7      N    7   --   1.08653626E+02  7.35490614E+00 -2.27488937E-02  5.37745194E+00
  8    8    8      N    7   --   7.20338996E+01  7.45640004E+00 -1.84637119E+00  5.46833432E+00
  9    9    9      N    7   --   1.38505945E+02  7.43943943E+00 -7.90871328E-02  5.43922726E+00
  10   10   10     K    19  --   1.82332594E+02  1.82245216E+01 -3.23785566E+00  8.30204300E+00
  11   11   11     K    19  --   1.97116055E+02  1.81794623E+01  1.10448996E+00  8.35521879E+00
  12   12   12     K    19  --   2.46468905E+02  1.85859515E+01  8.89143349E-01  8.42790354E+00
  13   13   13     K    19  --   7.68389977E+02  1.90141450E+01 -1.25331716E+00  9.51548298E+00
  14   14   14     K    19  --   6.02075178E+02  1.88148841E+01 -1.64997075E-01  9.10246024E+00
  15   15   15     K    19  --   8.30515852E+02  2.12429917E+01 -8.43854265E-01  9.66809918E+00
  16   16   16     Rb   37  --   3.52247861E+02  3.64778217E+01 -1.92609369E-02  8.52060769E+00
  17   17   17     Rb   37  --   5.04749585E+02  3.91147386E+01  1.50616034E+00  8.78641965E+00
  18   18   18     Rb   37  --   4.79193109E+02  3.52579456E+01 -1.66685398E-01  8.74325839E+00
  19   19   19     Rb   37  --   5.42821396E+02  3.55926390E+01  4.77225763E-01  8.87058966E+00
  20   20   20     Rb   37  --   2.25975723E+02  3.49951752E+01  1.17360395E+00  8.27322229E+00
  21   21   21     Rb   37  --   4.11094440E+02  3.55709215E+01 -4.44748177E-01  8.59403803E+00
  22   22   22     Rb   37  --   2.29242018E+02  3.54017688E+01 -1.08436220E-01  8.33267779E+00
  23   23   23     Cs   55  --   3.63498406E+02  5.26537262E+01 -4.91881623E-01  8.33636259E+00
  24   24   24     Cs   55  --   2.89759335E+02  5.26857615E+01 -2.51254450E-01  8.30440705E+00
  25   25   25     Cs   55  --   2.72953268E+02  5.27158717E+01 -6.99863905E-01  8.31593650E+00
  26   26   26     Cs   55  --   2.76528912E+02  5.23770507E+01 -1.86247127E-01  8.32181734E+00
  27   27   27     Cs   55  --   3.44849133E+02  5.29961780E+01  3.24712393E-01  8.38863231E+00
  28   28   28     Cs   55  --   3.04351775E+02  5.23986502E+01  2.16591887E+00  8.33832757E+00
  29   29   29     Cs   55  --   3.95749072E+02  5.28516582E+01  4.01834920E-01  8.47746818E+00
  30   30   30     Tl   81  --   3.22412657E+02  8.89129086E+01 -1.80980117E+00  1.56574538E+01
  31   31   31     Tl   81  --   3.24259113E+02  7.55217504E+01  1.96795471E+00  1.56439982E+01
  32   32   32     Tl   81  --   3.06018320E+02  7.58687427E+01 -3.13087430E-01  1.57014458E+01
  33   33   33     Tl   81  --   3.58879046E+02  7.60353553E+01 -6.41719994E-01  1.57630385E+01
  34   34   34     Tl   81  --   3.42527179E+02  7.87074628E+01 -3.84745364E-01  1.56914146E+01
  35   35   35     Tl   81  --   3.08812228E+02  7.58605983E+01 -2.44176915E+00  1.56089802E+01
  36   36   36     Tl   81  --   2.79383318E+02  7.53670088E+01  5.66098238E+00  1.55566202E+01
------------------------------------------------------------------------------------------------
  Sum                            1.11757440E+04  1.34787011E+03  3.57580632E-12  3.30000001E+02
```

critic2 took 22.3 s, reading the grids included, with 16 threads (AMD EPYC).

The basins hold 330.000 of the cell's 330 valence electrons, and fill 1656.07 of its 1656.07 Å³. An atom's charge is the valence count that the calculation gives it, less the electrons N in its basin. Its radius is that of a sphere of the basin's volume.

| Site | Atoms | Fractional position | Valence | N | Charge (e) | Volume (Å³) | Radius (Å) |
| --- | --- | --- | --- | --- | --- | --- | --- |
| Cs1 | 1 | 0.174 0.914 0.935 | 9 | 8.336 | +0.664 | 53.86 | 2.34 |
| Cs2 | 1 | 0.360 0.479 0.790 | 9 | 8.304 | +0.696 | 42.94 | 2.17 |
| Cs3 | 1 | 0.319 0.909 0.716 | 9 | 8.316 | +0.684 | 40.45 | 2.13 |
| Cs4 | 1 | 0.900 0.293 0.743 | 9 | 8.322 | +0.678 | 40.98 | 2.14 |
| Cs5 | 1 | 0.957 0.509 0.894 | 9 | 8.389 | +0.611 | 51.10 | 2.30 |
| Cs6 | 1 | 0.606 0.007 0.851 | 9 | 8.338 | +0.662 | 45.10 | 2.21 |
| Cs7 | 1 | 0.723 0.968 0.422 | 9 | 8.477 | +0.523 | 58.64 | 2.41 |
| K1 | 1 | 0.709 0.545 0.592 | 9 | 8.302 | +0.698 | 27.02 | 1.86 |
| K2 | 1 | 0.345 0.782 0.487 | 9 | 8.355 | +0.645 | 29.21 | 1.91 |
| K3 | 1 | 0.812 0.421 0.430 | 9 | 8.428 | +0.572 | 36.52 | 2.06 |
| K4 | 1 | 0.696 0.851 0.060 | 9 | 9.515 | -0.515 | 113.86 | 3.01 |
| K5 | 1 | 0.114 0.299 0.095 | 9 | 9.102 | -0.102 | 89.22 | 2.77 |
| K6 | 1 | 0.759 0.639 0.249 | 9 | 9.668 | -0.668 | 123.07 | 3.09 |
| Rb1 | 1 | 0.282 0.499 0.366 | 9 | 8.521 | +0.479 | 52.20 | 2.32 |
| Rb2 | 1 | 0.229 0.742 0.156 | 9 | 8.786 | +0.214 | 74.80 | 2.61 |
| Rb3 | 1 | 0.196 0.073 0.313 | 9 | 8.743 | +0.257 | 71.01 | 2.57 |
| Rb4 | 1 | 0.652 0.197 0.203 | 9 | 8.871 | +0.129 | 80.44 | 2.68 |
| Rb5 | 1 | 0.847 0.791 0.705 | 9 | 8.273 | +0.727 | 33.49 | 2.00 |
| Rb6 | 1 | 0.564 0.403 0.993 | 9 | 8.594 | +0.406 | 60.92 | 2.44 |
| Rb7 | 1 | 0.942 0.030 0.569 | 9 | 8.333 | +0.667 | 33.97 | 2.01 |
| Tl1 | 1 | 0.256 0.590 0.625 | 15 | 15.658 | -0.658 | 47.78 | 2.25 |
| Tl2 | 1 | 0.535 0.231 0.660 | 15 | 15.644 | -0.644 | 48.05 | 2.26 |
| Tl3 | 1 | 0.480 0.350 0.524 | 15 | 15.701 | -0.701 | 45.35 | 2.21 |
| Tl4 | 1 | 0.231 0.201 0.479 | 15 | 15.763 | -0.763 | 53.18 | 2.33 |
| Tl5 | 1 | 0.069 0.580 0.512 | 15 | 15.691 | -0.691 | 50.76 | 2.30 |
| Tl6 | 1 | 0.513 0.989 0.573 | 15 | 15.609 | -0.609 | 45.76 | 2.22 |
| Tl7 | 1 | 0.176 0.291 0.607 | 15 | 15.557 | -0.557 | 41.40 | 2.15 |
| N1 | 1 | 0.207 0.228 0.828 | 5 | 5.495 | -0.495 | 21.06 | 1.71 |
| N2 | 1 | 0.530 0.642 0.884 | 5 | 5.228 | -0.228 | 21.67 | 1.73 |
| N3 | 1 | 0.797 0.246 0.864 | 5 | 5.334 | -0.334 | 16.74 | 1.59 |
| N4 | 1 | 0.813 0.196 0.911 | 5 | 5.395 | -0.395 | 22.56 | 1.75 |
| N5 | 1 | 0.652 0.663 0.793 | 5 | 5.279 | -0.279 | 19.34 | 1.67 |
| N6 | 1 | 0.978 0.951 0.792 | 5 | 5.385 | -0.385 | 16.35 | 1.57 |
| N7 | 1 | 0.214 0.100 0.820 | 5 | 5.378 | -0.378 | 16.10 | 1.57 |
| N8 | 1 | 0.590 0.652 0.838 | 5 | 5.468 | -0.468 | 10.67 | 1.37 |
| N9 | 1 | 0.023 0.829 0.820 | 5 | 5.439 | -0.439 | 20.52 | 1.70 |

For an error bar the charges were found again in r²SCAN with lighter settings: 500 eV, a 3×3×1 mesh, a grid of 100×108×288 points and no rVV10.

```
* Integrated atomic properties
# Integrable properties 1 to 4
# Id   cp   ncp   Name  Z   mult     Volume            Pop             Lap          electrons
  1    1    1      N    7   --   1.41331830E+02  7.42583200E+00 -3.92187027E-01  5.49145039E+00
  2    2    2      N    7   --   1.45838401E+02  7.20284432E+00  5.08667294E-02  5.23116865E+00
  3    3    3      N    7   --   1.12921958E+02  7.30286592E+00 -2.62874858E-01  5.33868403E+00
  4    4    4      N    7   --   1.51751185E+02  7.35972756E+00  5.33835627E-01  5.39513014E+00
  5    5    5      N    7   --   1.30239566E+02  7.27795706E+00 -9.81408582E-01  5.28474322E+00
  6    6    6      N    7   --   1.10391271E+02  7.38603779E+00 -1.03283287E+00  5.38981407E+00
  7    7    7      N    7   --   1.08766017E+02  7.35514093E+00  1.51375953E-01  5.38397024E+00
  8    8    8      N    7   --   7.24310103E+01  7.41524323E+00  2.69231066E+00  5.45771279E+00
  9    9    9      N    7   --   1.38695367E+02  7.42322767E+00  3.44903602E-02  5.44267039E+00
  10   10   10     K    19  --   1.82003533E+02  1.78132757E+01 -9.82618545E-01  8.29798726E+00
  11   11   11     K    19  --   1.95717443E+02  1.75769450E+01 -9.27038834E-01  8.34835511E+00
  12   12   12     K    19  --   2.44729447E+02  1.79118526E+01 -2.23237012E+00  8.42187957E+00
  13   13   13     K    19  --   7.72427623E+02  1.91096098E+01 -2.29660785E+00  9.52296560E+00
  14   14   14     K    19  --   5.96336308E+02  1.81044626E+01  2.09656907E-01  9.09322677E+00
  15   15   15     K    19  --   8.48086107E+02  2.27543366E+01 -1.80937813E+00  9.70682019E+00
  16   16   16     Rb   37  --   3.51408664E+02  3.56144263E+01  5.00004103E-01  8.51890832E+00
  17   17   17     Rb   37  --   5.02264932E+02  4.29533546E+01  3.64197291E+00  8.78022401E+00
  18   18   18     Rb   37  --   4.74229262E+02  3.55246621E+01 -1.23446359E+00  8.73211258E+00
  19   19   19     Rb   37  --   5.33763729E+02  3.51780509E+01  1.45372894E+00  8.84824354E+00
  20   20   20     Rb   37  --   2.26111026E+02  3.50849497E+01  2.79612824E+00  8.26958176E+00
  21   21   21     Rb   37  --   4.23042309E+02  3.51565316E+01 -6.95660110E-02  8.62162270E+00
  22   22   22     Rb   37  --   2.28847368E+02  3.55957273E+01  1.25497551E+01  8.32856626E+00
  23   23   23     Cs   55  --   3.62541677E+02  5.13996884E+01 -1.43174774E+00  8.33359286E+00
  24   24   24     Cs   55  --   2.89457641E+02  5.24604573E+01  1.17951536E+00  8.30017150E+00
  25   25   25     Cs   55  --   2.72684098E+02  7.54480614E+01  5.38517596E-01  8.31072948E+00
  26   26   26     Cs   55  --   2.76848565E+02  5.40230854E+01 -2.71233355E-01  8.31966900E+00
  27   27   27     Cs   55  --   3.42837230E+02  5.21505895E+01 -1.99809175E+00  8.37899335E+00
  28   28   28     Cs   55  --   3.03255688E+02  5.24614899E+01 -3.49429915E-01  8.33253598E+00
  29   29   29     Cs   55  --   3.94817730E+02  5.04100629E+01  1.01411366E+00  8.47618399E+00
  30   30   30     Tl   81  --   3.22211234E+02  7.51326730E+01  3.32619816E+00  1.56586220E+01
  31   31   31     Tl   81  --   3.25029960E+02  7.66488084E+01 -3.57801569E+00  1.56509648E+01
  32   32   32     Tl   81  --   3.06086686E+02  9.40288621E+01 -5.27372107E+00  1.57057736E+01
  33   33   33     Tl   81  --   3.58729285E+02  9.11522551E+01  5.22836167E+00  1.57656478E+01
  34   34   34     Tl   81  --   3.42126679E+02  7.49532021E+01  3.59305293E+00  1.56932276E+01
  35   35   35     Tl   81  --   3.08258569E+02  8.58250117E+01 -8.78684980E+00  1.56077444E+01
  36   36   36     Tl   81  --   2.79524615E+02  7.80793801E+01 -5.58344914E+00  1.55603086E+01
------------------------------------------------------------------------------------------------
  Sum                            1.11757440E+04  1.39870069E+03  1.80095938E-11  3.30000002E+02
```

critic2 took 9.8 s, reading the grids included, with 16 threads (AMD EPYC).

The error bar is the size of the change in each element's mean. It covers the settings, but neither the functional nor the choice of how to divide space.

| Element | First run (e) | Lighter settings (e) | ± |
| --- | --- | --- | --- |
| Cs | +0.645 | +0.650 | 0.004 |
| Rb | +0.411 | +0.414 | 0.003 |
| K | +0.105 | +0.101 | 0.003 |
| Tl | -0.660 | -0.663 | 0.003 |
| N | -0.378 | -0.379 | 0.001 |

Hirshfeld's rule divides space otherwise. It shares the density at each point among the atoms in proportion to their free, neutral densities, and usually gives smaller charges. Here it was applied to the smooth valence density of the first run.

```
* Integrated atomic properties
# Integrable properties 1 to 4
# Id   cp   ncp   Name  Z   mult     Volume            Pop             Lap          electrons
  1    1    1      N    7   --   9.23258846E+01  7.17915235E+00 -7.26423006E-01  5.18184115E+00
  2    2    2      N    7   --   1.00635719E+02  7.23007841E+00 -7.09542514E-01  5.22128479E+00
  3    3    3      N    7   --   9.05717666E+01  7.13310889E+00 -6.29950568E-01  5.12357822E+00
  4    4    4      N    7   --   1.01826843E+02  7.18747243E+00 -6.28696349E-01  5.14714394E+00
  5    5    5      N    7   --   9.26824451E+01  7.21228561E+00 -7.92761560E-01  5.23377569E+00
  6    6    6      N    7   --   8.74888075E+01  7.18950012E+00 -6.54699687E-01  5.14968908E+00
  7    7    7      N    7   --   8.71156647E+01  7.14206021E+00 -6.64164507E-01  5.16451609E+00
  8    8    8      N    7   --   6.95306583E+01  6.90345462E+00 -3.07646840E-01  4.91488342E+00
  9    9    9      N    7   --   9.65217302E+01  7.16751063E+00 -7.39701106E-01  5.16784203E+00
  10   10   10     K    19  --   2.62883117E+02  1.87692605E+01  6.18075249E-01  8.83401154E+00
  11   11   11     K    19  --   2.90068735E+02  1.87089353E+01  5.34783272E-01  8.87261524E+00
  12   12   12     K    19  --   3.52840997E+02  1.90494309E+01  3.62936762E-01  8.88396071E+00
  13   13   13     K    19  --   5.24778429E+02  1.84969386E+01  3.99793821E-02  8.99702117E+00
  14   14   14     K    19  --   5.50446257E+02  1.87223735E+01  1.98236632E-02  9.00898122E+00
  15   15   15     K    19  --   5.30726084E+02  2.05909801E+01  6.71630359E-03  9.01517978E+00
  16   16   16     Rb   37  --   4.65991646E+02  3.68614295E+01  2.31259119E-01  8.90089824E+00
  17   17   17     Rb   37  --   5.93617934E+02  3.93049668E+01 -1.29387529E-02  8.97719754E+00
  18   18   18     Rb   37  --   5.41683558E+02  3.54468324E+01  6.68090097E-02  8.93162790E+00
  19   19   19     Rb   37  --   5.92659338E+02  3.57034400E+01 -1.27620709E-02  8.98187275E+00
  20   20   20     Rb   37  --   2.97010650E+02  3.54723008E+01  7.51760208E-01  8.74422679E+00
  21   21   21     Rb   37  --   4.92724914E+02  3.58497692E+01  4.06365065E-01  8.87217621E+00
  22   22   22     Rb   37  --   3.00552504E+02  3.58907656E+01  5.86546095E-01  8.81290888E+00
  23   23   23     Cs   55  --   4.94272587E+02  5.31180728E+01  8.08879020E-01  8.80113632E+00
  24   24   24     Cs   55  --   3.58196193E+02  5.31269960E+01  9.89657171E-01  8.74302385E+00
  25   25   25     Cs   55  --   3.32406025E+02  5.31778800E+01  9.96919977E-01  8.77391313E+00
  26   26   26     Cs   55  --   3.35844972E+02  5.28423831E+01  1.10304370E+00  8.78554149E+00
  27   27   27     Cs   55  --   4.33361055E+02  5.34015915E+01  8.86937582E-01  8.79449556E+00
  28   28   28     Cs   55  --   3.84064202E+02  5.28369099E+01  1.03803254E+00  8.77644227E+00
  29   29   29     Cs   55  --   4.91676769E+02  5.32230785E+01  3.60542305E-01  8.84702673E+00
  30   30   30     Tl   81  --   2.51538281E+02  8.84377728E+01 -5.82678725E-01  1.51912186E+01
  31   31   31     Tl   81  --   2.52515368E+02  7.50605602E+01 -5.75390022E-01  1.51910025E+01
  32   32   32     Tl   81  --   2.35463630E+02  7.53586109E+01 -5.63309133E-01  1.52000773E+01
  33   33   33     Tl   81  --   2.59293469E+02  7.54774345E+01 -5.78142670E-01  1.52146371E+01
  34   34   34     Tl   81  --   2.58529832E+02  7.82043029E+01 -5.80447576E-01  1.51979808E+01
  35   35   35     Tl   81  --   2.47358778E+02  7.54212667E+01 -5.67835886E-01  1.51788672E+01
  36   36   36     Tl   81  --   2.26539170E+02  7.49712071E+01 -4.81975453E-01  1.51674059E+01
------------------------------------------------------------------------------------------------
  Sum                            1.11757440E+04  1.34787011E+03 -5.62379920E-10  3.30000001E+02
```

critic2 took 42.6 s, reading the grids included, with 16 threads (AMD EPYC).

| Element | Valence | Mean N | Hirshfeld charge (e) | Bader charge (e) |
| --- | --- | --- | --- | --- |
| Cs | 9 | 8.789 | +0.211 | +0.645 |
| Rb | 9 | 8.889 | +0.111 | +0.411 |
| K | 9 | 8.935 | +0.065 | +0.105 |
| Tl | 15 | 15.192 | -0.192 | -0.660 |
| N | 5 | 5.145 | -0.145 | -0.378 |

The nominal charges are oxidation states that were assumed with the composition, and not calculated, so they need not be this structure's. Against them the mean Bader charges are Cs +0.65 for +1 (65%), Rb +0.41 for +1 (41%), K +0.10 for +1 (10%), Tl -0.66 for +1 (the opposite sign) and N -0.38 for -3 (13%).

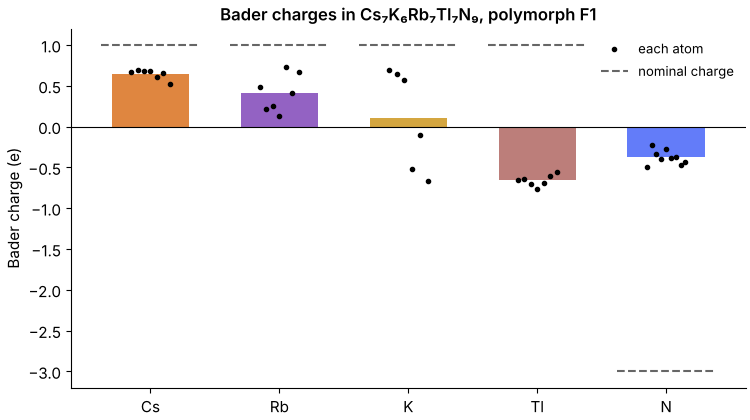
Ordering F1-1 (P1). The Bader charge of each atom (dots) and each element's mean (bars), with the assumed nominal charges (dashed).

Neighbours are pairs with no third atom in the sphere that they span, and within 1.2 times either atom's nearest distance, with each distance scaled by the two covalent radii. A contact with under a fifth of the density of the densest one between the same elements is left out, as is one whose line dips twice. Along each pair's straight line the density of all electrons was interpolated, and its least value found. That lies close to the bond critical point of an unbent bond. It is low where closed shells touch, and higher where electrons are shared. Its place divides the distance into two radii.

| Pair | Distance (Å) | In the cell | Least density (e/Å³) | First radius (Å) | Second radius (Å) |
| --- | --- | --- | --- | --- | --- |
| N3–N4 | 1.153 | 1 | 4.159 | 0.58 | 0.58 |
| N1–N7 | 1.166 | 1 | 4.016 | 0.58 | 0.58 |
| N6–N9 | 1.166 | 1 | 4.013 | 0.58 | 0.58 |
| N2–N8 | 1.177 | 1 | 3.564 | 0.46 | 0.72 |
| N5–N8 | 1.184 | 1 | 3.497 | 0.47 | 0.71 |
| Tl1–Tl7 | 3.112 | 1 | 0.198 | 1.56 | 1.56 |
| Tl5–Tl7 | 3.164 | 1 | 0.185 | 1.58 | 1.58 |
| Tl4–Tl7 | 3.168 | 1 | 0.180 | 1.58 | 1.58 |
| Tl2–Tl7 | 3.180 | 1 | 0.181 | 1.59 | 1.59 |
| Tl3–Tl4 | 3.187 | 1 | 0.182 | 1.59 | 1.59 |
| Tl2–Tl6 | 3.195 | 1 | 0.186 | 1.60 | 1.60 |
| Tl6–Tl7 | 3.197 | 1 | 0.176 | 1.60 | 1.60 |
| Tl1–Tl5 | 3.225 | 1 | 0.176 | 1.61 | 1.61 |
| Tl1–Tl2 | 3.227 | 1 | 0.175 | 1.61 | 1.61 |
| Tl4–Tl6 | 3.243 | 1 | 0.174 | 1.62 | 1.62 |
| Tl3–Tl6 | 3.263 | 1 | 0.163 | 1.63 | 1.63 |
| Tl2–Tl3 | 3.287 | 1 | 0.155 | 1.64 | 1.64 |
| Tl3–Tl5 | 3.294 | 1 | 0.153 | 1.65 | 1.65 |
| Tl4–Tl5 | 3.294 | 1 | 0.161 | 1.65 | 1.65 |
| Tl3–Tl7 | 3.336 | 1 | 0.136 | 1.67 | 1.67 |
| Tl1–Tl3 | 3.352 | 1 | 0.144 | 1.68 | 1.68 |
| Cs4–N3 | 2.981 | 1 | 0.121 | 1.64 | 1.34 |
| Cs4–N6 | 3.025 | 1 | 0.111 | 1.63 | 1.39 |
| Cs3–N7 | 3.039 | 1 | 0.110 | 1.67 | 1.37 |
| Cs2–N1 | 3.081 | 1 | 0.101 | 1.66 | 1.42 |
| Cs5–N1 | 3.084 | 1 | 0.103 | 1.70 | 1.39 |
| Cs1–N7 | 3.131 | 1 | 0.092 | 1.72 | 1.41 |
| Cs1–N4 | 3.150 | 1 | 0.084 | 1.73 | 1.42 |
| Cs1–N2 | 3.309 | 1 | 0.067 | 1.79 | 1.52 |
| Cs1–N9 | 3.341 | 1 | 0.063 | 1.80 | 1.54 |
| Rb6–N4 | 2.975 | 1 | 0.091 | 1.58 | 1.40 |
| Rb5–N5 | 3.014 | 1 | 0.083 | 1.57 | 1.45 |
| Rb5–N6 | 3.103 | 1 | 0.072 | 1.61 | 1.49 |
| Rb6–N2 | 3.160 | 1 | 0.062 | 1.64 | 1.52 |
| K2–Tl5 | 3.496 | 1 | 0.064 | 1.57 | 1.92 |
| K2–Tl4 | 3.512 | 1 | 0.068 | 1.55 | 1.97 |
| K3–Tl4 | 3.512 | 1 | 0.067 | 1.55 | 1.97 |
| K2–Tl6 | 3.591 | 1 | 0.062 | 1.58 | 2.01 |
| K1–Tl5 | 3.609 | 1 | 0.050 | 1.62 | 1.98 |
| K1–Tl3 | 3.612 | 1 | 0.059 | 1.59 | 2.02 |
| K2–Tl3 | 3.645 | 1 | 0.059 | 1.60 | 2.04 |
| K1–Tl6 | 3.685 | 1 | 0.055 | 1.58 | 2.10 |
| K3–Tl3 | 3.716 | 1 | 0.052 | 1.60 | 2.12 |
| K1–Tl7 | 3.729 | 1 | 0.050 | 1.64 | 2.09 |
| K3–Tl5 | 3.730 | 1 | 0.053 | 1.60 | 2.13 |
| K2–Tl1 | 3.741 | 1 | 0.048 | 1.65 | 2.09 |
| K1–Tl1 | 3.746 | 1 | 0.044 | 1.65 | 2.10 |
| K1–Tl2 | 3.876 | 1 | 0.041 | 1.67 | 2.21 |
| Cs3–Tl6 | 3.799 | 1 | 0.060 | 1.86 | 1.94 |
| Cs2–Tl2 | 3.849 | 1 | 0.063 | 1.89 | 1.96 |
| Cs4–Tl7 | 3.865 | 1 | 0.059 | 1.89 | 1.97 |
| Cs7–Tl6 | 3.894 | 1 | 0.055 | 1.91 | 1.99 |
| Cs3–Tl7 | 3.916 | 1 | 0.060 | 1.88 | 2.04 |
| Cs3–Tl1 | 3.950 | 1 | 0.059 | 1.90 | 2.05 |
| Cs2–Tl1 | 3.987 | 1 | 0.055 | 1.91 | 2.07 |
| Cs4–Tl2 | 3.997 | 1 | 0.054 | 1.92 | 2.08 |
| Cs7–Tl5 | 4.069 | 1 | 0.049 | 1.95 | 2.12 |
| Cs7–Tl4 | 4.078 | 1 | 0.045 | 1.96 | 2.12 |
| Cs3–Tl2 | 4.104 | 1 | 0.045 | 1.97 | 2.13 |
| Cs7–Tl3 | 4.168 | 1 | 0.043 | 2.00 | 2.17 |
| Rb5–Tl1 | 3.714 | 1 | 0.059 | 1.71 | 2.01 |
| Rb1–Tl4 | 3.749 | 1 | 0.053 | 1.72 | 2.02 |
| Rb7–Tl6 | 3.793 | 1 | 0.048 | 1.78 | 2.01 |
| Rb1–Tl5 | 3.796 | 1 | 0.051 | 1.75 | 2.05 |
| Rb7–Tl7 | 3.825 | 1 | 0.052 | 1.76 | 2.07 |
| Rb7–Tl4 | 3.842 | 1 | 0.046 | 1.77 | 2.07 |
| Rb7–Tl2 | 3.850 | 1 | 0.047 | 1.77 | 2.08 |
| Rb5–Tl2 | 3.893 | 1 | 0.051 | 1.75 | 2.14 |
| Rb7–Tl1 | 3.964 | 1 | 0.046 | 1.78 | 2.18 |
| Rb7–Tl3 | 3.971 | 1 | 0.046 | 1.79 | 2.18 |
| Rb1–Tl3 | 4.072 | 1 | 0.041 | 1.83 | 2.24 |
| Rb5–Tl6 | 4.098 | 1 | 0.042 | 1.84 | 2.25 |
| Rb7–Tl5 | 4.114 | 1 | 0.038 | 1.85 | 2.26 |
| Rb3–Tl4 | 4.247 | 1 | 0.034 | 1.87 | 2.38 |
| Cs3–Cs4 | 3.938 | 1 | 0.039 | 1.97 | 1.97 |
| Cs2–Cs3 | 4.008 | 1 | 0.035 | 2.00 | 2.00 |
| Cs2–Cs5 | 4.032 | 1 | 0.031 | 2.02 | 2.02 |
| Cs2–Cs6 | 4.095 | 1 | 0.031 | 2.05 | 2.05 |
| Cs2–Cs4 | 4.329 | 1 | 0.019 | 2.16 | 2.16 |
| Cs4–Cs5 | 4.365 | 1 | 0.026 | 2.18 | 2.18 |
| Cs5–Cs6 | 4.365 | 1 | 0.020 | 2.18 | 2.18 |
| Cs1–Cs6 | 4.413 | 1 | 0.018 | 2.21 | 2.21 |
| K1–K2 | 3.864 | 1 | 0.020 | 1.93 | 1.93 |
| K1–K3 | 4.034 | 1 | 0.018 | 2.02 | 2.02 |
| K2–K3 | 4.260 | 1 | 0.017 | 2.13 | 2.13 |
| K3–K6 | 4.498 | 1 | 0.019 | 2.16 | 2.34 |
| Rb5–Rb7 | 3.927 | 1 | 0.021 | 1.96 | 1.96 |
| Rb1–Rb3 | 4.486 | 1 | 0.015 | 2.24 | 2.24 |
| Cs6–Rb5 | 4.147 | 1 | 0.019 | 2.16 | 1.99 |
| Cs3–Rb5 | 4.172 | 1 | 0.020 | 2.17 | 2.00 |
| Cs7–Rb7 | 4.210 | 1 | 0.019 | 2.19 | 2.02 |
| Cs5–Rb6 | 4.339 | 1 | 0.016 | 2.26 | 2.08 |
| Cs4–Rb5 | 4.362 | 1 | 0.013 | 2.31 | 2.05 |
| K2–Rb7 | 3.802 | 1 | 0.022 | 1.82 | 1.98 |
| K1–Rb5 | 4.114 | 1 | 0.014 | 1.97 | 2.14 |
| K2–Rb1 | 4.193 | 1 | 0.018 | 2.01 | 2.18 |
| K1–Rb7 | 4.354 | 1 | 0.015 | 2.09 | 2.26 |
| K3–Rb7 | 4.433 | 1 | 0.015 | 2.17 | 2.26 |
| K3–Rb1 | 4.477 | 1 | 0.020 | 2.19 | 2.28 |
| K3–Rb3 | 4.548 | 1 | 0.016 | 2.23 | 2.32 |
| K3–Rb1 | 4.595 | 1 | 0.015 | 2.25 | 2.34 |
| Cs4–K1 | 4.093 | 1 | 0.018 | 2.25 | 1.84 |
| Cs7–K2 | 4.332 | 1 | 0.019 | 2.34 | 1.99 |
| Cs7–K3 | 4.480 | 1 | 0.013 | 2.42 | 2.06 |

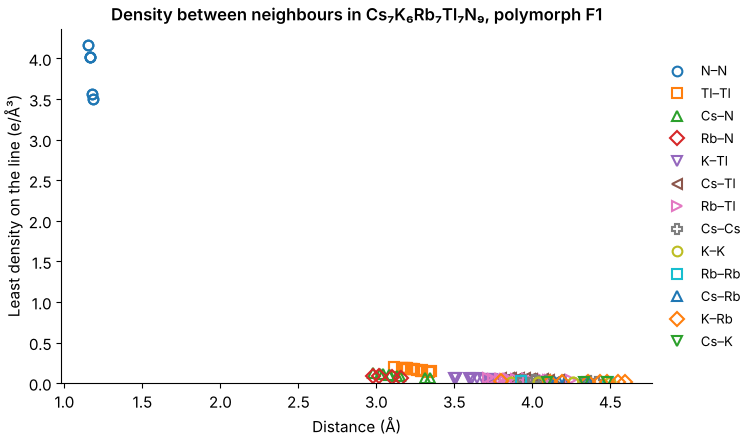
Ordering F1-1 (P1). The least electron density on the straight line between each pair of neighbours, against their distance.

This is the density in e/Å³ along the densest contact of each pair of elements, against the share of the way from the first atom to the second.

| Share | N–N, 1.15 Å | Tl–Tl, 3.11 Å | Cs–N, 2.98 Å | Rb–N, 2.98 Å | K–Tl, 3.51 Å | Cs–Tl, 3.85 Å | Rb–Tl, 3.71 Å | Cs–Cs, 3.94 Å | K–K, 3.86 Å | Rb–Rb, 3.93 Å | Cs–Rb, 4.17 Å | K–Rb, 3.80 Å | Cs–K, 4.33 Å |
| --- | --- | --- | --- | --- | --- | --- | --- | --- | --- | --- | --- | --- | --- |
| 0.15 | 19.7 | 16.5 | 18 | 7.79 | 3.57 | 5.52 | 3.46 | 4.95 | 3.04 | 3.03 | 3.8 | 3.14 | 3.24 |
| 0.20 | 7.91 | 6.44 | 4.74 | 2.93 | 1.87 | 1.77 | 1.73 | 1.67 | 1.35 | 1.5 | 1.41 | 1.44 | 1.26 |
| 0.25 | 5.22 | 2.44 | 1.97 | 1.73 | 0.799 | 0.907 | 0.827 | 0.859 | 0.508 | 0.669 | 0.701 | 0.551 | 0.6 |
| 0.30 | 4.61 | 1.02 | 1.15 | 0.967 | 0.323 | 0.453 | 0.363 | 0.424 | 0.183 | 0.273 | 0.323 | 0.202 | 0.262 |
| 0.35 | 4.4 | 0.506 | 0.69 | 0.507 | 0.14 | 0.217 | 0.16 | 0.199 | 0.0711 | 0.11 | 0.142 | 0.078 | 0.111 |
| 0.40 | 4.28 | 0.3 | 0.398 | 0.26 | 0.079 | 0.11 | 0.0817 | 0.0936 | 0.0338 | 0.048 | 0.0634 | 0.0358 | 0.0504 |
| 0.45 | 4.2 | 0.218 | 0.229 | 0.142 | 0.0681 | 0.0698 | 0.0595 | 0.0504 | 0.0224 | 0.0263 | 0.0318 | 0.0232 | 0.0278 |
| 0.50 | 4.16 | 0.198 | 0.145 | 0.0958 | 0.0821 | 0.0642 | 0.0644 | 0.0392 | 0.0199 | 0.0213 | 0.0209 | 0.0227 | 0.0201 |
| 0.55 | 4.19 | 0.222 | 0.121 | 0.0954 | 0.117 | 0.0811 | 0.0892 | 0.0508 | 0.0226 | 0.0269 | 0.0211 | 0.0321 | 0.0186 |
| 0.60 | 4.28 | 0.308 | 0.152 | 0.137 | 0.182 | 0.123 | 0.14 | 0.0945 | 0.0341 | 0.0494 | 0.0337 | 0.0612 | 0.0222 |
| 0.65 | 4.39 | 0.516 | 0.25 | 0.233 | 0.314 | 0.208 | 0.241 | 0.2 | 0.0713 | 0.113 | 0.0758 | 0.138 | 0.0374 |
| 0.70 | 4.6 | 1.03 | 0.459 | 0.426 | 0.61 | 0.402 | 0.47 | 0.425 | 0.183 | 0.276 | 0.195 | 0.329 | 0.0921 |
| 0.75 | 5.21 | 2.44 | 0.883 | 0.807 | 1.4 | 0.914 | 1.08 | 0.861 | 0.507 | 0.67 | 0.509 | 0.769 | 0.276 |
| 0.80 | 7.91 | 6.43 | 1.66 | 1.49 | 3.88 | 2.58 | 3.03 | 1.67 | 1.35 | 1.49 | 1.24 | 1.64 | 0.856 |
| 0.85 | 19.6 | 16.5 | 2.9 | 2.55 | 11.5 | 8.48 | 9.6 | 4.95 | 3.04 | 3.02 | 2.62 | 3.27 | 2.35 |

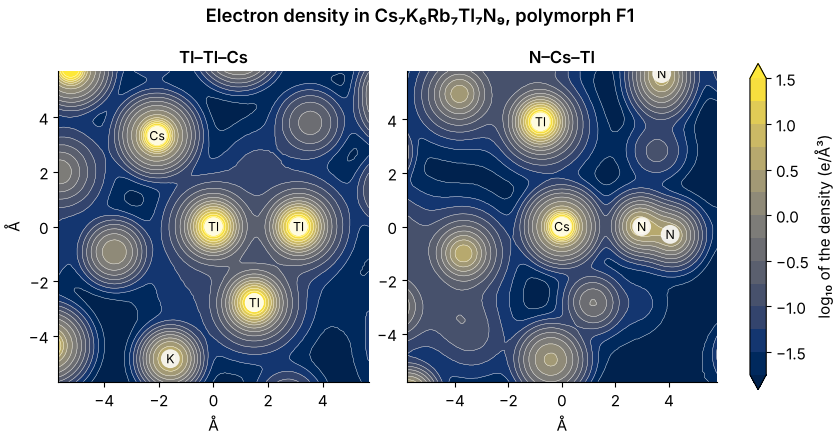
Ordering F1-1 (P1). The density of all electrons in planes through Tl–Tl–Cs and N–Cs–Tl, with contours a quarter of a decade apart. Atoms within 0.35 Å of a plane are labelled.

The electron localisation function, ELF, is near 1 where electrons pair, 0.5 in a uniform gas, and near 0 between closed shells. It was found from the smooth valence orbitals on a grid of 54×54×144 points, so it is only qualitative near a nucleus, and means nothing inside the cores. These are its values along the same lines.

| Share | N–N | Tl–Tl | Cs–N | Rb–N | K–Tl | Cs–Tl | Rb–Tl | Cs–Cs | K–K | Rb–Rb | Cs–Rb | K–Rb | Cs–K |
| --- | --- | --- | --- | --- | --- | --- | --- | --- | --- | --- | --- | --- | --- |
| 0.25 | 0.49 | 0.24 | 0.89 | 0.89 | 0.81 | 0.90 | 0.85 | 0.90 | 0.77 | 0.86 | 0.89 | 0.79 | 0.88 |
| 0.30 | 0.64 | 0.35 | 0.90 | 0.87 | 0.55 | 0.82 | 0.70 | 0.84 | 0.47 | 0.71 | 0.81 | 0.52 | 0.76 |
| 0.35 | 0.76 | 0.33 | 0.87 | 0.79 | 0.16 | 0.58 | 0.33 | 0.68 | 0.12 | 0.38 | 0.60 | 0.15 | 0.46 |
| 0.40 | 0.84 | 0.26 | 0.76 | 0.53 | 0.04 | 0.20 | 0.07 | 0.29 | 0.03 | 0.08 | 0.24 | 0.03 | 0.13 |
| 0.45 | 0.87 | 0.23 | 0.42 | 0.16 | 0.06 | 0.07 | 0.05 | 0.05 | 0.02 | 0.02 | 0.05 | 0.01 | 0.04 |
| 0.50 | 0.88 | 0.24 | 0.12 | 0.04 | 0.21 | 0.09 | 0.12 | 0.02 | 0.02 | 0.01 | 0.01 | 0.01 | 0.03 |
| 0.55 | 0.86 | 0.25 | 0.04 | 0.05 | 0.39 | 0.23 | 0.31 | 0.05 | 0.02 | 0.02 | 0.01 | 0.03 | 0.03 |
| 0.60 | 0.83 | 0.28 | 0.15 | 0.24 | 0.43 | 0.39 | 0.42 | 0.30 | 0.03 | 0.10 | 0.04 | 0.14 | 0.02 |
| 0.65 | 0.77 | 0.35 | 0.51 | 0.61 | 0.41 | 0.40 | 0.40 | 0.69 | 0.12 | 0.40 | 0.23 | 0.47 | 0.04 |
| 0.70 | 0.66 | 0.36 | 0.83 | 0.80 | 0.43 | 0.41 | 0.41 | 0.84 | 0.46 | 0.71 | 0.62 | 0.74 | 0.20 |
| 0.75 | 0.49 | 0.25 | 0.91 | 0.86 | 0.36 | 0.41 | 0.39 | 0.90 | 0.77 | 0.85 | 0.82 | 0.86 | 0.62 |

| Pair | Mean ELF where the density is least |
| --- | --- |
| N–N | 0.82 |
| Tl–Tl | 0.24 |
| Cs–N | 0.04 |
| Rb–N | 0.03 |
| K–Tl | 0.05 |
| Cs–Tl | 0.06 |
| Rb–Tl | 0.05 |
| Cs–Cs | 0.02 |
| K–K | 0.11 |
| Rb–Rb | 0.02 |
| Cs–Rb | 0.01 |
| K–Rb | 0.04 |
| Cs–K | 0.02 |

Its maxima above 0.6 that lie over 0.45 Å from every nucleus mark bonding pairs, lone pairs, or the closed outer shell of an anion or a cation. One this close to a heavy atom can lie inside its core. In a void with almost no density the function is unreliable. Those over 0.5 Å beyond the nearest atom's covalent radius aren't listed. This is the highest beside each site.

| Nearest site | ELF | Fractional position | Distance (Å) | Next nearest | Its distance (Å) |
| --- | --- | --- | --- | --- | --- |
| N3 | 0.93 | 0.796 0.296 0.840 | 0.69 | N4 | 1.81 |
| N4 | 0.93 | 0.833 0.185 0.938 | 0.65 | N3 | 1.78 |
| N7 | 0.93 | 0.259 0.019 0.826 | 0.69 | N1 | 1.77 |
| N1 | 0.93 | 0.148 0.296 0.819 | 0.65 | N7 | 1.64 |
| N6 | 0.93 | 0.963 0.000 0.771 | 0.62 | N9 | 1.77 |
| N9 | 0.92 | 0.056 0.759 0.833 | 0.63 | N6 | 1.80 |
| Cs2 | 0.91 | 0.296 0.444 0.771 | 0.89 | N1 | 2.61 |
| Cs3 | 0.91 | 0.407 0.852 0.694 | 0.88 | N5 | 3.10 |
| Cs6 | 0.91 | 0.537 0.963 0.868 | 0.89 | N7 | 2.78 |
| Cs4 | 0.91 | 0.852 0.370 0.715 | 0.90 | N5 | 3.20 |
| Cs1 | 0.91 | 0.111 0.963 0.965 | 0.90 | N4 | 2.85 |
| Cs7 | 0.91 | 0.648 0.056 0.403 | 0.90 | Tl4 | 3.68 |
| Cs5 | 0.91 | 0.000 0.407 0.910 | 0.89 | N1 | 2.72 |
| N2 | 0.90 | 0.463 0.630 0.896 | 0.67 | N8 | 1.74 |
| N5 | 0.90 | 0.630 0.722 0.771 | 0.68 | N8 | 1.72 |
| Rb5 | 0.90 | 0.870 0.833 0.681 | 0.72 | Rb7 | 3.21 |
| Rb7 | 0.90 | 0.037 0.981 0.562 | 0.76 | K2 | 3.10 |
| Rb6 | 0.90 | 0.574 0.352 0.021 | 0.75 | N4 | 3.27 |
| Rb3 | 0.90 | 0.204 0.037 0.285 | 0.76 | Rb2 | 4.17 |
| Rb1 | 0.90 | 0.204 0.481 0.375 | 0.76 | Tl4 | 3.31 |
| Rb2 | 0.89 | 0.222 0.778 0.125 | 0.76 | K5 | 4.42 |
| Rb4 | 0.89 | 0.741 0.167 0.215 | 0.75 | Rb3 | 4.36 |
| K3 | 0.88 | 0.870 0.444 0.417 | 0.66 | Tl4 | 3.31 |
| K1 | 0.88 | 0.741 0.463 0.590 | 0.68 | Tl3 | 3.30 |
| K2 | 0.88 | 0.278 0.833 0.500 | 0.66 | Rb7 | 3.15 |
| K5 | 0.88 | 0.074 0.315 0.069 | 0.68 | Cs5 | 4.35 |
| K4 | 0.88 | 0.759 0.778 0.062 | 0.67 | K5 | 4.21 |
| K6 | 0.88 | 0.722 0.685 0.271 | 0.67 | K3 | 4.20 |
| N8 | 0.84 | 0.630 0.648 0.819 | 0.54 | N5 | 0.67 |

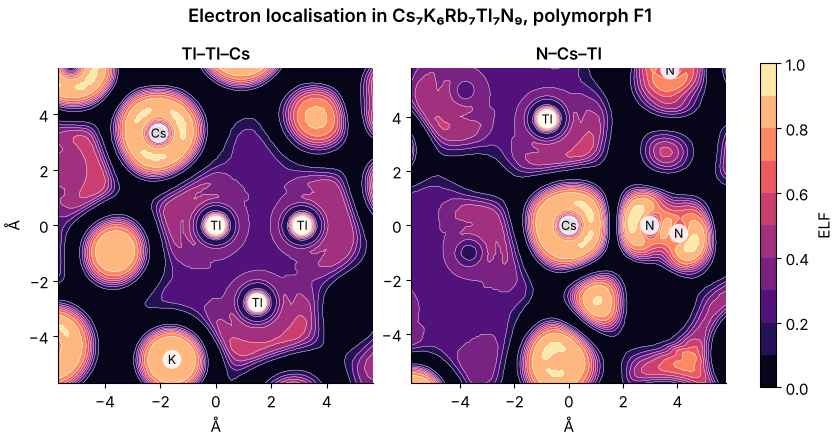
Ordering F1-1 (P1). The electron localisation function of the valence electrons in planes through Tl–Tl–Cs and N–Cs–Tl. Atoms within 0.35 Å of a plane are labelled, and values inside their cores mean nothing. Any specks or ragged edges where the density is low are numerical noise.

VASP averages an electron's electrostatic energy in the smooth density over a small sphere round each nucleus. Between atoms of one element, a lower energy tends to bind the core electrons more tightly. It isn't a core level, which also feels exchange and correlation, and the true shape of the atom's own shells inside its sphere. So calculated core levels can split by more or less. These are VASP's values in eV, with the atoms in order of atomic number.

```
 average (electrostatic) potential at core
       1-127.4790       2-127.3232       3-127.8187       4-127.8009       5-127.2902
       6-127.4799       7-127.4025       8-131.1502       9-127.4551      10 -86.1264
      11 -86.0925      12 -86.3654      13 -86.6189      14 -86.6035      15 -86.5913
      16 -61.1346      17 -61.3912      18 -61.3812      19 -61.3740      20 -61.3061
      21 -61.3484      22 -60.8670      23 -78.3841      24 -78.5680      25 -78.1094
      26 -77.8630      27 -78.5634      28 -78.4272      29 -78.3421      30 -56.9685
      31 -56.9707      32 -56.9587      33 -57.0489      34 -56.9992      35 -57.0121
      36 -56.9928
```

| Site | Energy at the core (eV) | Below the element's mean (eV) | Madelung potential of the Bader charges (V) | Of the nominal charges (V) |
| --- | --- | --- | --- | --- |
| Cs1 | -78.384 | +0.06 | -4.26 | -85.76 |
| Cs2 | -78.568 | +0.25 | -5.06 | -82.41 |
| Cs3 | -78.109 | -0.21 | -5.54 | -50.72 |
| Cs4 | -77.863 | -0.46 | -5.44 | -68.38 |
| Cs5 | -78.563 | +0.24 | -4.07 | -95.40 |
| Cs6 | -78.427 | +0.10 | -5.04 | -100.68 |
| Cs7 | -78.342 | +0.02 | -1.97 | +59.52 |
| K1 | -86.126 | -0.27 | -5.55 | +24.07 |
| K2 | -86.093 | -0.31 | -4.37 | +55.20 |
| K3 | -86.365 | -0.03 | -2.70 | +60.24 |
| K4 | -86.619 | +0.22 | +2.85 | -23.15 |
| K5 | -86.603 | +0.20 | +1.30 | -8.44 |
| K6 | -86.591 | +0.19 | +4.33 | +40.06 |
| Rb1 | -61.135 | -0.12 | -1.67 | +58.85 |
| Rb2 | -61.391 | +0.13 | -0.19 | +13.76 |
| Rb3 | -61.381 | +0.12 | +0.57 | +51.94 |
| Rb4 | -61.374 | +0.12 | +0.45 | +28.11 |
| Rb5 | -61.306 | +0.05 | -4.87 | -42.24 |
| Rb6 | -61.348 | +0.09 | -1.99 | -59.14 |
| Rb7 | -60.867 | -0.39 | -5.18 | +32.61 |
| Tl1 | -56.968 | -0.02 | +0.46 | +10.83 |
| Tl2 | -56.971 | -0.02 | +0.19 | -7.19 |
| Tl3 | -56.959 | -0.03 | -0.25 | +50.39 |
| Tl4 | -57.049 | +0.06 | +1.71 | +58.43 |
| Tl5 | -56.999 | +0.01 | +1.23 | +52.11 |
| Tl6 | -57.012 | +0.02 | +0.30 | +33.19 |
| Tl7 | -56.993 | 0.00 | -2.22 | +20.27 |
| N1 | -127.479 | -0.43 | +0.88 | -86.73 |
| N2 | -127.323 | -0.59 | -1.47 | -94.64 |
| N3 | -127.819 | -0.09 | -1.10 | -98.75 |
| N4 | -127.801 | -0.11 | +0.21 | -88.34 |
| N5 | -127.290 | -0.62 | -0.70 | -84.15 |
| N6 | -127.480 | -0.43 | -0.48 | -84.16 |
| N7 | -127.403 | -0.51 | -1.25 | -91.34 |
| N8 | -131.150 | +3.24 | -0.05 | -111.97 |
| N9 | -127.455 | -0.46 | +0.61 | -88.38 |

The Madelung potentials are Ewald sums over point charges at the other nuclei. A higher one binds electrons more tightly, but it leaves out the atom's own charge and the shapes of its neighbours, so it need not follow small shifts. Their energy, E = ½ Σ qV, is -0.59 eV per atom with the Bader charges and 34.88 with the nominal ones.

### Ordering F1-950 (P1)

The cell has 36 atoms, and these vectors in Å, which fix the axes x, y and z and all fractional coordinates: a₁ = (8.5695, 0.0000, 0.0000); a₂ = (3.7888, 8.4565, 0.0000); a₃ = (0.7107, 1.0254, 23.2369). The density is that of r²SCAN+rVV10 in VASP at 600 eV, on a 4×4×2 mesh of k-points, and is tabulated on a grid of 128×144×360 points.

```
       N       E                     dE             d eps       ncg     rms          rms(c)
DAV:   1     0.532283519787E+04    0.53228E+04   -0.14176E+05  8536   0.168E+03
DAV:   2     0.671265913423E+03   -0.46516E+04   -0.43609E+04  9800   0.628E+02
DAV:   3    -0.718570961658E+03   -0.13898E+04   -0.13567E+04 13736   0.426E+02
DAV:   4    -0.915217686492E+03   -0.19665E+03   -0.19110E+03 13856   0.168E+02
DAV:   5    -0.934156931738E+03   -0.18939E+02   -0.17236E+02 13680   0.517E+01
DAV:   6    -0.937859065026E+03   -0.37021E+01   -0.35329E+01 14376   0.175E+01    0.198E+02
DAV:   7    -0.809802509764E+03    0.12806E+03   -0.42610E+01 11072   0.309E+01    0.127E+02
DAV:   8    -0.802723486417E+03    0.70790E+01   -0.66192E+01 14208   0.162E+01    0.683E+01
DAV:   9    -0.802522715594E+03    0.20077E+00   -0.72412E+00 12944   0.662E+00    0.580E+01
DAV:  10    -0.799785030156E+03    0.27377E+01   -0.99073E+00 14448   0.651E+00    0.365E+01
DAV:  11    -0.798106445138E+03    0.16786E+01   -0.92741E+00 14072   0.600E+00    0.228E+01
DAV:  12    -0.798212893623E+03   -0.10645E+00   -0.12564E+00 12736   0.316E+00    0.201E+01
DAV:  13    -0.797750484872E+03    0.46241E+00   -0.11502E+01 13328   0.475E+00    0.163E+01
DAV:  14    -0.797504548586E+03    0.24594E+00   -0.13260E+00 12664   0.384E+00    0.110E+01
DAV:  15    -0.797519174805E+03   -0.14626E-01   -0.22450E+00 13440   0.376E+00    0.109E+01
DAV:  16    -0.797509903690E+03    0.92711E-02   -0.40936E-01 12320   0.240E+00    0.105E+01
DAV:  17    -0.797471379265E+03    0.38524E-01   -0.26174E-01 12928   0.153E+00    0.817E+00
DAV:  18    -0.797396100081E+03    0.75279E-01   -0.24548E-01 13440   0.183E+00    0.485E+00
DAV:  19    -0.797340339576E+03    0.55761E-01   -0.17132E-01 13600   0.990E-01    0.335E+00
DAV:  20    -0.797338591459E+03    0.17481E-02   -0.70417E-02 13128   0.724E-01    0.289E+00
DAV:  21    -0.797347873273E+03   -0.92818E-02   -0.71079E-02 13440   0.562E-01    0.175E+00
DAV:  22    -0.797343375875E+03    0.44974E-02   -0.63720E-02 13240   0.521E-01    0.119E+00
DAV:  23    -0.797341063311E+03    0.23126E-02   -0.38181E-02 12600   0.320E-01    0.119E+00
DAV:  24    -0.797335814466E+03    0.52488E-02   -0.17854E-02 12536   0.268E-01    0.746E-01
DAV:  25    -0.797335933359E+03   -0.11889E-03   -0.39272E-03 13040   0.218E-01    0.626E-01
DAV:  26    -0.797335199757E+03    0.73360E-03   -0.93669E-03 13808   0.197E-01    0.521E-01
DAV:  27    -0.797335327834E+03   -0.12808E-03   -0.11337E-03 11368   0.997E-02    0.517E-01
DAV:  28    -0.797335449703E+03   -0.12187E-03   -0.20559E-04 10328   0.453E-02    0.641E-01
DAV:  29    -0.797335691425E+03   -0.24172E-03   -0.82790E-04  9088   0.452E-02    0.616E-01
DAV:  30    -0.797335088654E+03    0.60277E-03   -0.15205E-03 12080   0.905E-02    0.416E-01
DAV:  31    -0.797335089908E+03   -0.12534E-05   -0.33847E-04 11784   0.565E-02    0.294E-01
DAV:  32    -0.797335099758E+03   -0.98508E-05   -0.14089E-04  8856   0.445E-02    0.308E-01
DAV:  33    -0.797335021432E+03    0.78327E-04   -0.42042E-04 10000   0.404E-02    0.268E-01
DAV:  34    -0.797335037079E+03   -0.15648E-04   -0.58372E-05  8256   0.331E-02    0.240E-01
DAV:  35    -0.797335033041E+03    0.40387E-05   -0.93081E-06  5632   0.192E-02
   1 F= -.79733503E+03 E0= -.79727378E+03  d E =-.122514E+00
```

This is critic2's table, with the atoms in order of atomic number. Volumes are in bohr³, each of 0.14818 Å³. The last column has the valence electrons in each basin, and the columns cp, ncp and mult, which label the sites, aren't used. Nor are Pop and Lap, the sums of the whole density and its Laplacian, which the cusps spoil.

```
* Integrated atomic properties
# Integrable properties 1 to 4
# Id   cp   ncp   Name  Z   mult     Volume            Pop             Lap          electrons
  1    1    1      N    7   --   1.41777597E+02  7.39642288E+00 -3.93726200E-01  5.40414270E+00
  2    2    2      N    7   --   1.36698673E+02  7.22230958E+00 -2.60087991E-01  5.24337391E+00
  3    3    3      N    7   --   1.15410831E+02  7.40037050E+00  4.30015140E-01  5.38979245E+00
  4    4    4      N    7   --   1.71505446E+02  7.44090001E+00  9.34340100E-02  5.45635881E+00
  5    5    5      N    7   --   1.33361825E+02  7.24769072E+00  3.26827844E-01  5.25928373E+00
  6    6    6      N    7   --   1.28205132E+02  7.46075741E+00 -4.68220334E-01  5.46571270E+00
  7    7    7      N    7   --   1.11502293E+02  7.38436710E+00 -4.10399837E-01  5.37718951E+00
  8    8    8      N    7   --   7.68862410E+01  7.46207795E+00  5.82410903E-01  5.46600921E+00
  9    9    9      N    7   --   1.30452284E+02  7.48425159E+00 -4.14077176E-02  5.50144984E+00
  10   10   10     K    19  --   2.00024931E+02  1.78758614E+01 -1.75010285E+00  8.35162202E+00
  11   11   11     K    19  --   2.68448545E+02  1.83475405E+01  3.68511192E-02  8.46734169E+00
  12   12   12     K    19  --   9.06660233E+02  1.99367052E+01  8.51334257E-01  9.73778319E+00
  13   13   13     K    19  --   1.57136117E+02  1.94821412E+01  2.80092323E+00  8.22585218E+00
  14   14   14     K    19  --   1.63018767E+02  1.78120383E+01  5.85302913E-02  8.24760436E+00
  15   15   15     K    19  --   5.32062006E+02  1.86198212E+01 -8.26795217E-02  8.91411332E+00
  16   16   16     Rb   37  --   2.14587942E+02  3.61900983E+01  1.43720612E+00  8.30705228E+00
  17   17   17     Rb   37  --   3.62086608E+02  3.49881651E+01  1.94006152E+01  8.52347011E+00
  18   18   18     Rb   37  --   5.42705258E+02  3.56670481E+01  1.26359786E+00  8.81826144E+00
  19   19   19     Rb   37  --   5.08423466E+02  6.87905019E+01 -2.18554183E+01  8.77817856E+00
  20   20   20     Rb   37  --   7.73255805E+02  3.72930138E+01  2.20060246E+00  9.35847360E+00
  21   21   21     Rb   37  --   6.43915665E+02  3.69382469E+01  4.61644752E-01  9.05599788E+00
  22   22   22     Rb   37  --   1.94071138E+02  3.55388279E+01 -6.70037414E-01  8.24045325E+00
  23   23   23     Cs   55  --   3.64623004E+02  5.39870445E+01 -1.28612984E+00  8.32534558E+00
  24   24   24     Cs   55  --   5.41125448E+02  5.49957795E+01 -2.18855732E+00  8.64065421E+00
  25   25   25     Cs   55  --   2.94705983E+02  5.24687431E+01 -4.54392272E-02  8.30118582E+00
  26   26   26     Cs   55  --   3.39680271E+02  5.34285360E+01 -7.50917251E-01  8.34437389E+00
  27   27   27     Cs   55  --   3.04858785E+02  5.29170536E+01  2.00889661E+00  8.33586807E+00
  28   28   28     Cs   55  --   2.92684650E+02  5.21365157E+01  3.94535003E+00  8.40754849E+00
  29   29   29     Cs   55  --   3.94718155E+02  5.52744395E+01 -4.30347060E-01  8.47204287E+00
  30   30   30     Tl   81  --   3.17471308E+02  8.91692376E+01  1.66285609E+01  1.56503579E+01
  31   31   31     Tl   81  --   3.10696023E+02  7.83091322E+01 -2.74764515E+00  1.56401776E+01
  32   32   32     Tl   81  --   3.04462247E+02  9.25499769E+01 -5.35513185E+00  1.56792521E+01
  33   33   33     Tl   81  --   3.55848728E+02  8.13849863E+01  1.76620520E+00  1.57577515E+01
  34   34   34     Tl   81  --   3.47839335E+02  7.85510666E+01  2.32918912E+00  1.56829061E+01
  35   35   35     Tl   81  --   3.06078729E+02  7.94061928E+01 -1.47379069E+00  1.56225512E+01
  36   36   36     Tl   81  --   2.76748566E+02  7.58472244E+01 -1.64121565E+01  1.55504675E+01
------------------------------------------------------------------------------------------------
  Sum                            1.13637380E+04  1.41440509E+03 -4.42312853E-12  3.30000000E+02
```

critic2 took 22.5 s, reading the grids included, with 16 threads (AMD EPYC).

The basins hold 330.000 of the cell's 330 valence electrons, and fill 1683.93 of its 1683.93 Å³. An atom's charge is the valence count that the calculation gives it, less the electrons N in its basin. Its radius is that of a sphere of the basin's volume.

| Site | Atoms | Fractional position | Valence | N | Charge (e) | Volume (Å³) | Radius (Å) |
| --- | --- | --- | --- | --- | --- | --- | --- |
| Cs1 | 1 | 0.166 0.952 0.908 | 9 | 8.325 | +0.675 | 54.03 | 2.35 |
| Cs2 | 1 | 0.091 0.250 0.092 | 9 | 8.641 | +0.359 | 80.19 | 2.68 |
| Cs3 | 1 | 0.359 0.496 0.799 | 9 | 8.301 | +0.699 | 43.67 | 2.18 |
| Cs4 | 1 | 0.908 0.557 0.886 | 9 | 8.344 | +0.656 | 50.34 | 2.29 |
| Cs5 | 1 | 0.619 0.042 0.846 | 9 | 8.336 | +0.664 | 45.18 | 2.21 |
| Cs6 | 1 | 0.950 0.024 0.576 | 9 | 8.408 | +0.592 | 43.37 | 2.18 |
| Cs7 | 1 | 0.719 0.943 0.434 | 9 | 8.472 | +0.528 | 58.49 | 2.41 |
| Rb1 | 1 | 0.705 0.547 0.620 | 9 | 8.307 | +0.693 | 31.80 | 1.97 |
| K1 | 1 | 0.353 0.761 0.501 | 9 | 8.352 | +0.648 | 29.64 | 1.92 |
| K2 | 1 | 0.813 0.403 0.446 | 9 | 8.467 | +0.533 | 39.78 | 2.12 |
| Rb2 | 1 | 0.285 0.474 0.376 | 9 | 8.524 | +0.476 | 53.66 | 2.34 |
| K3 | 1 | 0.702 0.831 0.055 | 9 | 9.738 | -0.738 | 134.35 | 3.18 |
| Rb3 | 1 | 0.241 0.703 0.154 | 9 | 8.818 | +0.182 | 80.42 | 2.68 |
| Rb4 | 1 | 0.188 0.042 0.328 | 9 | 8.778 | +0.222 | 75.34 | 2.62 |
| Rb5 | 1 | 0.764 0.606 0.256 | 9 | 9.358 | -0.358 | 114.58 | 3.01 |
| Rb6 | 1 | 0.640 0.154 0.215 | 9 | 9.056 | -0.056 | 95.42 | 2.83 |
| K4 | 1 | 0.318 0.931 0.719 | 9 | 8.226 | +0.774 | 23.29 | 1.77 |
| K5 | 1 | 0.872 0.794 0.702 | 9 | 8.248 | +0.752 | 24.16 | 1.79 |
| Rb7 | 1 | 0.913 0.262 0.744 | 9 | 8.241 | +0.759 | 28.76 | 1.90 |
| K6 | 1 | 0.553 0.363 0.004 | 9 | 8.914 | +0.086 | 78.84 | 2.66 |
| Tl1 | 1 | 0.267 0.576 0.636 | 15 | 15.650 | -0.650 | 47.04 | 2.24 |
| Tl2 | 1 | 0.535 0.221 0.675 | 15 | 15.640 | -0.640 | 46.04 | 2.22 |
| Tl3 | 1 | 0.485 0.333 0.537 | 15 | 15.679 | -0.679 | 45.12 | 2.21 |
| Tl4 | 1 | 0.240 0.188 0.488 | 15 | 15.758 | -0.758 | 52.73 | 2.33 |
| Tl5 | 1 | 0.071 0.565 0.523 | 15 | 15.683 | -0.683 | 51.54 | 2.31 |
| Tl6 | 1 | 0.511 0.985 0.586 | 15 | 15.623 | -0.623 | 45.36 | 2.21 |
| Tl7 | 1 | 0.178 0.288 0.618 | 15 | 15.550 | -0.550 | 41.01 | 2.14 |
| N1 | 1 | 0.178 0.259 0.835 | 5 | 5.404 | -0.404 | 21.01 | 1.71 |
| N2 | 1 | 0.504 0.762 0.824 | 5 | 5.243 | -0.243 | 20.26 | 1.69 |
| N3 | 1 | 0.797 0.283 0.859 | 5 | 5.390 | -0.390 | 17.10 | 1.60 |
| N4 | 1 | 0.756 0.281 0.907 | 5 | 5.456 | -0.456 | 25.41 | 1.82 |
| N5 | 1 | 0.706 0.611 0.754 | 5 | 5.259 | -0.259 | 19.76 | 1.68 |
| N6 | 1 | 0.033 0.909 0.784 | 5 | 5.466 | -0.466 | 19.00 | 1.66 |
| N7 | 1 | 0.239 0.161 0.803 | 5 | 5.377 | -0.377 | 16.52 | 1.58 |
| N8 | 1 | 0.606 0.686 0.789 | 5 | 5.466 | -0.466 | 11.39 | 1.40 |
| N9 | 1 | 0.003 0.814 0.813 | 5 | 5.501 | -0.501 | 19.33 | 1.66 |

For an error bar the charges were found again in r²SCAN with lighter settings: 500 eV, a 3×3×1 mesh, a grid of 108×120×288 points and no rVV10.

```
* Integrated atomic properties
# Integrable properties 1 to 4
# Id   cp   ncp   Name  Z   mult     Volume            Pop             Lap          electrons
  1    1    1      N    7   --   1.39633639E+02  7.38445288E+00  1.56828110E-02  5.41938717E+00
  2    2    2      N    7   --   1.36344556E+02  7.19126131E+00  3.84257660E+00  5.22948542E+00
  3    3    3      N    7   --   1.15539710E+02  7.40077466E+00  4.10448551E+00  5.40269300E+00
  4    4    4      N    7   --   1.70643488E+02  7.40115264E+00  1.48721362E-01  5.44867353E+00
  5    5    5      N    7   --   1.33048124E+02  7.26845208E+00  1.06432316E-01  5.26811861E+00
  6    6    6      N    7   --   1.28484526E+02  7.50037784E+00 -7.36827290E-02  5.49169099E+00
  7    7    7      N    7   --   1.11367005E+02  7.38533063E+00  9.55862046E-01  5.36139402E+00
  8    8    8      N    7   --   7.72044812E+01  7.43883657E+00 -7.26408068E-01  5.47108708E+00
  9    9    9      N    7   --   1.30375262E+02  7.49015307E+00 -4.42777921E-01  5.48048634E+00
  10   10   10     K    19  --   1.99399295E+02  1.75758508E+01  6.02772212E-01  8.34742750E+00
  11   11   11     K    19  --   2.57702642E+02  1.77024402E+01 -1.65578091E+00  8.44050580E+00
  12   12   12     K    19  --   9.20867901E+02  2.02137744E+01 -7.00109930E-01  9.77343728E+00
  13   13   13     K    19  --   1.57002113E+02  1.80668858E+01 -6.28938082E-01  8.22222444E+00
  14   14   14     K    19  --   1.63095979E+02  1.85700389E+01  9.46319718E-02  8.24513138E+00
  15   15   15     K    19  --   5.42444484E+02  1.82322713E+01  3.59828741E-01  8.93549106E+00
  16   16   16     Rb   37  --   2.14812125E+02  3.49070249E+01 -5.25957937E+00  8.30550904E+00
  17   17   17     Rb   37  --   3.59442490E+02  3.52781318E+01  5.81211456E-01  8.51647316E+00
  18   18   18     Rb   37  --   5.27056354E+02  3.51356815E+01 -7.66835153E-01  8.78502543E+00
  19   19   19     Rb   37  --   5.27864214E+02  3.52622019E+01  1.44439024E-02  8.81873410E+00
  20   20   20     Rb   37  --   7.91102145E+02  3.59052769E+01 -1.08925888E+00  9.39693612E+00
  21   21   21     Rb   37  --   6.21030908E+02  3.55814516E+01  9.74923055E-01  9.00338196E+00
  22   22   22     Rb   37  --   1.93963851E+02  3.45902698E+01  7.25769435E-02  8.23718515E+00
  23   23   23     Cs   55  --   3.62535659E+02  5.22290618E+01 -5.10531959E-01  8.31777987E+00
  24   24   24     Cs   55  --   5.40956742E+02  5.29658130E+01  9.41909932E-01  8.64008187E+00
  25   25   25     Cs   55  --   2.94010204E+02  5.32240462E+01  5.14188061E-01  8.29631354E+00
  26   26   26     Cs   55  --   3.39290830E+02  5.57480151E+01 -3.78987382E+00  8.34142180E+00
  27   27   27     Cs   55  --   3.02731316E+02  5.45621425E+01 -4.05804910E+00  8.32640782E+00
  28   28   28     Cs   55  --   2.92863964E+02  5.39256151E+01  8.14755589E-01  8.40502253E+00
  29   29   29     Cs   55  --   3.92944007E+02  5.53969677E+01  4.17433068E+00  8.46588215E+00
  30   30   30     Tl   81  --   3.17475258E+02  8.35305085E+01  3.78666872E+00  1.56532491E+01
  31   31   31     Tl   81  --   3.10507207E+02  7.54149324E+01  2.25161671E+00  1.56410757E+01
  32   32   32     Tl   81  --   3.05008953E+02  7.55455069E+01 -4.08237141E+00  1.56846428E+01
  33   33   33     Tl   81  --   3.55379030E+02  7.46430592E+01 -1.87333294E+00  1.57587998E+01
  34   34   34     Tl   81  --   3.48320404E+02  7.48122157E+01 -3.19324353E-01  1.56883451E+01
  35   35   35     Tl   81  --   3.06268268E+02  8.30960598E+01  4.42309683E-01  1.56264968E+01
  36   36   36     Tl   81  --   2.77020902E+02  8.25666106E+01  1.17692633E+00  1.55539999E+01
------------------------------------------------------------------------------------------------
  Sum                            1.13637380E+04  1.35114265E+03  1.69420034E-12  3.29999997E+02
```

critic2 took 11.2 s, reading the grids included, with 16 threads (AMD EPYC).

The error bar is the size of the change in each element's mean. It covers the settings, but neither the functional nor the choice of how to divide space.

| Element | First run (e) | Lighter settings (e) | ± |
| --- | --- | --- | --- |
| Cs | +0.596 | +0.601 | 0.005 |
| Rb | +0.274 | +0.277 | 0.003 |
| K | +0.343 | +0.339 | 0.003 |
| Tl | -0.655 | -0.658 | 0.003 |
| N | -0.396 | -0.397 | 0.001 |

Hirshfeld's rule divides space otherwise. It shares the density at each point among the atoms in proportion to their free, neutral densities, and usually gives smaller charges. Here it was applied to the smooth valence density of the first run.

```
* Integrated atomic properties
# Integrable properties 1 to 4
# Id   cp   ncp   Name  Z   mult     Volume            Pop             Lap          electrons
  1    1    1      N    7   --   9.48596994E+01  7.13852138E+00 -6.68731852E-01  5.14638914E+00
  2    2    2      N    7   --   9.64925587E+01  7.20217481E+00 -7.28693581E-01  5.22400836E+00
  3    3    3      N    7   --   9.11575366E+01  7.16813475E+00 -6.76692005E-01  5.15769174E+00
  4    4    4      N    7   --   1.05163565E+02  7.14941208E+00 -6.55472710E-01  5.16524519E+00
  5    5    5      N    7   --   9.28394242E+01  7.19379221E+00 -7.85757764E-01  5.20653735E+00
  6    6    6      N    7   --   9.03985079E+01  7.16220623E+00 -7.59535582E-01  5.16777612E+00
  7    7    7      N    7   --   8.83530437E+01  7.14068303E+00 -6.79221003E-01  5.13384886E+00
  8    8    8      N    7   --   7.05844181E+01  6.90271037E+00 -3.53926787E-01  4.90639980E+00
  9    9    9      N    7   --   9.15095596E+01  7.18308079E+00 -7.62534088E-01  5.20050842E+00
  10   10   10     K    19  --   2.93088445E+02  1.84038037E+01  5.24444587E-01  8.86692610E+00
  11   11   11     K    19  --   3.55913672E+02  1.87700325E+01  3.70294131E-01  8.88159358E+00
  12   12   12     K    19  --   5.48514785E+02  1.92204252E+01  1.04133220E-02  9.02048409E+00
  13   13   13     K    19  --   2.32905005E+02  2.00563690E+01  9.90527972E-01  8.78998749E+00
  14   14   14     K    19  --   2.43947445E+02  1.83695083E+01  8.75432890E-01  8.79482610E+00
  15   15   15     K    19  --   4.98130526E+02  1.86516844E+01  2.68440990E-01  8.94430999E+00
  16   16   16     Rb   37  --   2.85315569E+02  3.66919163E+01  7.09420552E-01  8.80096476E+00
  17   17   17     Rb   37  --   4.80256813E+02  3.53722994E+01  2.34249411E-01  8.90397860E+00
  18   18   18     Rb   37  --   6.21628004E+02  3.58306573E+01 -8.24813234E-03  8.98186332E+00
  19   19   19     Rb   37  --   5.54142166E+02  6.89487288E+01  7.42188409E-02  8.93544163E+00
  20   20   20     Rb   37  --   5.97430547E+02  3.69235692E+01 -9.94499722E-03  8.98917123E+00
  21   21   21     Rb   37  --   6.06137335E+02  3.68755396E+01 -9.51159854E-03  8.99324959E+00
  22   22   22     Rb   37  --   2.66638564E+02  3.60672748E+01  1.07036494E+00  8.76476102E+00
  23   23   23     Cs   55  --   5.01258713E+02  5.44507309E+01  8.23994259E-01  8.78955890E+00
  24   24   24     Cs   55  --   6.89411473E+02  5.52891394E+01  3.43338394E-02  8.93520648E+00
  25   25   25     Cs   55  --   3.66571750E+02  5.29143003E+01  1.03417664E+00  8.74506935E+00
  26   26   26     Cs   55  --   4.52263341E+02  5.38721199E+01  9.34359224E-01  8.78888593E+00
  27   27   27     Cs   55  --   3.88322094E+02  5.33532693E+01  1.01209467E+00  8.77276492E+00
  28   28   28     Cs   55  --   3.48574642E+02  5.25466757E+01  6.63404322E-01  8.81346097E+00
  29   29   29     Cs   55  --   4.93944714E+02  5.56538310E+01  3.66742474E-01  8.84869531E+00
  30   30   30     Tl   81  --   2.46949170E+02  8.86946843E+01 -5.63767013E-01  1.51854258E+01
  31   31   31     Tl   81  --   2.45798187E+02  7.78448660E+01 -5.61535295E-01  1.51848155E+01
  32   32   32     Tl   81  --   2.36272016E+02  9.20646618E+01 -5.52594574E-01  1.52020219E+01
  33   33   33     Tl   81  --   2.59155612E+02  8.08379323E+01 -5.78044454E-01  1.52200514E+01
  34   34   34     Tl   81  --   2.61119672E+02  7.80547634E+01 -5.84186691E-01  1.51957938E+01
  35   35   35     Tl   81  --   2.44746747E+02  7.89555759E+01 -5.80324100E-01  1.51819245E+01
  36   36   36     Tl   81  --   2.23942714E+02  7.54500118E+01 -4.78190830E-01  1.51603624E+01
------------------------------------------------------------------------------------------------
  Sum                            1.13637380E+04  1.41440509E+03 -2.01225747E-09  3.30000000E+02
```

critic2 took 50.3 s, reading the grids included, with 16 threads (AMD EPYC).

| Element | Valence | Mean N | Hirshfeld charge (e) | Bader charge (e) |
| --- | --- | --- | --- | --- |
| Cs | 9 | 8.813 | +0.187 | +0.596 |
| Rb | 9 | 8.910 | +0.090 | +0.274 |
| K | 9 | 8.883 | +0.117 | +0.343 |
| Tl | 15 | 15.190 | -0.190 | -0.655 |
| N | 5 | 5.145 | -0.145 | -0.396 |

The nominal charges are oxidation states that were assumed with the composition, and not calculated, so they need not be this structure's. Against them the mean Bader charges are Cs +0.60 for +1 (60%), Rb +0.27 for +1 (27%), K +0.34 for +1 (34%), Tl -0.65 for +1 (the opposite sign) and N -0.40 for -3 (13%).

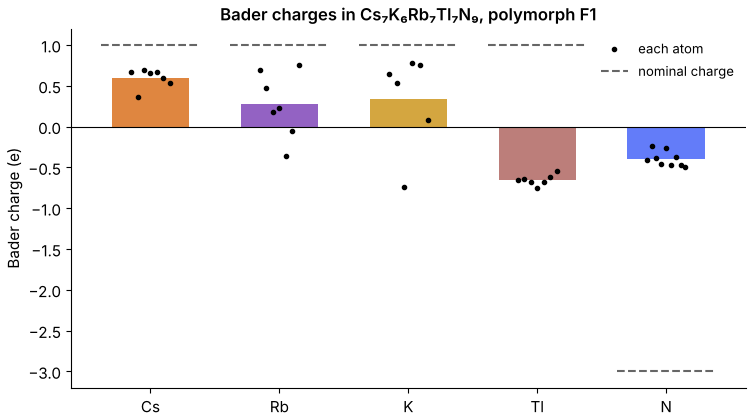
Ordering F1-950 (P1). The Bader charge of each atom (dots) and each element's mean (bars), with the assumed nominal charges (dashed).

Neighbours are pairs with no third atom in the sphere that they span, and within 1.2 times either atom's nearest distance, with each distance scaled by the two covalent radii. A contact with under a fifth of the density of the densest one between the same elements is left out, as is one whose line dips twice. Along each pair's straight line the density of all electrons was interpolated, and its least value found. That lies close to the bond critical point of an unbent bond. It is low where closed shells touch, and higher where electrons are shared. Its place divides the distance into two radii.

| Pair | Distance (Å) | In the cell | Least density (e/Å³) | First radius (Å) | Second radius (Å) |
| --- | --- | --- | --- | --- | --- |
| N1–N7 | 1.153 | 1 | 4.152 | 0.58 | 0.58 |
| N3–N4 | 1.170 | 1 | 3.977 | 0.58 | 0.58 |
| N6–N9 | 1.181 | 1 | 3.864 | 0.59 | 0.59 |
| N5–N8 | 1.191 | 1 | 3.439 | 0.48 | 0.71 |
| N2–N8 | 1.193 | 1 | 3.417 | 0.47 | 0.73 |
| Tl1–Tl7 | 3.109 | 1 | 0.199 | 1.55 | 1.55 |
| Tl2–Tl6 | 3.148 | 1 | 0.199 | 1.57 | 1.57 |
| Tl5–Tl7 | 3.160 | 1 | 0.185 | 1.58 | 1.58 |
| Tl2–Tl7 | 3.171 | 1 | 0.183 | 1.59 | 1.59 |
| Tl3–Tl4 | 3.173 | 1 | 0.186 | 1.59 | 1.59 |
| Tl4–Tl7 | 3.185 | 1 | 0.176 | 1.59 | 1.59 |
| Tl6–Tl7 | 3.187 | 1 | 0.178 | 1.59 | 1.59 |
| Tl1–Tl5 | 3.205 | 1 | 0.181 | 1.60 | 1.60 |
| Tl4–Tl6 | 3.237 | 1 | 0.175 | 1.62 | 1.62 |
| Tl1–Tl2 | 3.243 | 1 | 0.175 | 1.62 | 1.62 |
| Tl1–Tl3 | 3.287 | 1 | 0.158 | 1.64 | 1.64 |
| Tl3–Tl6 | 3.288 | 1 | 0.158 | 1.64 | 1.64 |
| Tl2–Tl3 | 3.304 | 1 | 0.151 | 1.65 | 1.65 |
| Tl3–Tl5 | 3.324 | 1 | 0.147 | 1.66 | 1.66 |
| Tl4–Tl5 | 3.325 | 1 | 0.154 | 1.66 | 1.66 |
| Tl3–Tl7 | 3.344 | 1 | 0.135 | 1.67 | 1.67 |
| Rb7–N3 | 2.807 | 1 | 0.128 | 1.46 | 1.35 |
| Rb7–N7 | 2.915 | 1 | 0.106 | 1.54 | 1.37 |
| K6–N4 | 2.749 | 1 | 0.112 | 1.37 | 1.37 |
| K4–N7 | 2.813 | 1 | 0.097 | 1.41 | 1.41 |
| Cs4–N1 | 3.062 | 1 | 0.106 | 1.65 | 1.41 |
| Cs4–N3 | 3.156 | 1 | 0.094 | 1.70 | 1.45 |
| Cs4–N9 | 3.213 | 1 | 0.078 | 1.74 | 1.48 |
| Cs1–N9 | 3.226 | 1 | 0.082 | 1.74 | 1.48 |
| Cs1–N6 | 3.227 | 1 | 0.082 | 1.74 | 1.48 |
| Cs1–N7 | 3.252 | 1 | 0.074 | 1.76 | 1.50 |
| Cs1–N1 | 3.276 | 1 | 0.073 | 1.77 | 1.51 |
| Cs1–N2 | 3.341 | 1 | 0.056 | 1.84 | 1.50 |
| Cs3–Tl2 | 3.807 | 1 | 0.069 | 1.87 | 1.94 |
| Cs3–Tl1 | 3.855 | 1 | 0.064 | 1.89 | 1.97 |
| Cs6–Tl7 | 3.877 | 1 | 0.062 | 1.86 | 2.02 |
| Cs7–Tl6 | 3.885 | 1 | 0.056 | 1.90 | 1.98 |
| Cs6–Tl4 | 3.889 | 1 | 0.055 | 1.91 | 1.98 |
| Cs6–Tl6 | 3.925 | 1 | 0.053 | 1.92 | 2.00 |
| Cs6–Tl3 | 3.946 | 1 | 0.058 | 1.89 | 2.05 |
| Cs6–Tl2 | 3.981 | 1 | 0.051 | 1.95 | 2.03 |
| Cs7–Tl4 | 3.994 | 1 | 0.049 | 1.96 | 2.04 |
| Cs7–Tl5 | 4.074 | 1 | 0.048 | 1.96 | 2.12 |
| Cs6–Tl1 | 4.121 | 1 | 0.048 | 1.98 | 2.14 |
| Cs7–Tl3 | 4.181 | 1 | 0.044 | 2.01 | 2.17 |
| Cs6–Tl5 | 4.194 | 1 | 0.043 | 2.01 | 2.18 |
| Cs5–Tl2 | 4.212 | 1 | 0.043 | 2.02 | 2.19 |
| K5–Tl1 | 3.506 | 1 | 0.064 | 1.58 | 1.93 |
| K2–Tl4 | 3.517 | 1 | 0.067 | 1.55 | 1.97 |
| K4–Tl6 | 3.573 | 1 | 0.054 | 1.61 | 1.97 |
| K1–Tl5 | 3.577 | 1 | 0.058 | 1.57 | 2.00 |
| K1–Tl6 | 3.598 | 1 | 0.062 | 1.58 | 2.01 |
| K1–Tl4 | 3.665 | 1 | 0.056 | 1.61 | 2.05 |
| K2–Tl5 | 3.687 | 1 | 0.055 | 1.62 | 2.06 |
| K1–Tl1 | 3.703 | 1 | 0.050 | 1.63 | 2.07 |
| K1–Tl3 | 3.710 | 1 | 0.054 | 1.63 | 2.08 |
| K2–Tl3 | 3.715 | 1 | 0.052 | 1.60 | 2.12 |
| K4–Tl7 | 3.745 | 1 | 0.051 | 1.61 | 2.13 |
| K5–Tl2 | 3.862 | 1 | 0.045 | 1.66 | 2.20 |
| K4–Tl2 | 3.927 | 1 | 0.039 | 1.69 | 2.24 |
| K5–Tl6 | 3.927 | 1 | 0.042 | 1.69 | 2.24 |
| K4–Tl1 | 4.082 | 1 | 0.034 | 1.71 | 2.37 |
| Rb1–Tl1 | 3.658 | 1 | 0.059 | 1.72 | 1.94 |
| Rb7–Tl7 | 3.715 | 1 | 0.059 | 1.71 | 2.01 |
| Rb2–Tl4 | 3.739 | 1 | 0.054 | 1.72 | 2.02 |
| Rb1–Tl6 | 3.747 | 1 | 0.060 | 1.72 | 2.02 |
| Rb1–Tl7 | 3.775 | 1 | 0.056 | 1.74 | 2.04 |
| Rb2–Tl5 | 3.792 | 1 | 0.051 | 1.74 | 2.05 |
| Rb7–Tl2 | 3.825 | 1 | 0.055 | 1.76 | 2.07 |
| Rb1–Tl3 | 3.872 | 1 | 0.051 | 1.74 | 2.13 |
| Rb1–Tl5 | 3.874 | 1 | 0.042 | 1.82 | 2.05 |
| Rb1–Tl2 | 3.991 | 1 | 0.042 | 1.84 | 2.16 |
| Rb2–Tl3 | 4.081 | 1 | 0.041 | 1.84 | 2.24 |
| Rb4–Tl4 | 4.132 | 1 | 0.038 | 1.86 | 2.27 |
| Rb1–Rb7 | 3.764 | 1 | 0.026 | 1.88 | 1.88 |
| Cs3–Cs5 | 3.978 | 1 | 0.034 | 1.99 | 1.99 |
| Cs3–Cs4 | 4.155 | 1 | 0.026 | 2.08 | 2.08 |
| Cs6–Cs7 | 4.166 | 1 | 0.026 | 2.08 | 2.08 |
| Cs4–Cs5 | 4.218 | 1 | 0.022 | 2.11 | 2.11 |
| Cs1–Cs5 | 4.472 | 1 | 0.014 | 2.24 | 2.24 |
| Cs6–K5 | 3.736 | 1 | 0.030 | 2.05 | 1.68 |
| Cs6–K1 | 3.756 | 1 | 0.030 | 2.07 | 1.69 |
| Cs5–K5 | 4.194 | 1 | 0.015 | 2.31 | 1.89 |
| Cs3–K4 | 4.236 | 1 | 0.015 | 2.29 | 1.95 |
| Cs6–K2 | 4.316 | 1 | 0.017 | 2.33 | 1.99 |
| Cs7–K1 | 4.343 | 1 | 0.018 | 2.35 | 2.00 |
| Cs6–K4 | 4.460 | 1 | 0.015 | 2.45 | 2.01 |
| K4–Rb7 | 3.627 | 1 | 0.025 | 1.74 | 1.89 |
| K5–Rb1 | 3.762 | 1 | 0.020 | 1.81 | 1.96 |
| K1–Rb1 | 3.965 | 1 | 0.020 | 1.90 | 2.06 |
| K1–Rb2 | 4.259 | 1 | 0.017 | 2.04 | 2.21 |
| K2–Rb1 | 4.294 | 1 | 0.016 | 2.06 | 2.23 |
| K2–Rb4 | 4.551 | 1 | 0.016 | 2.23 | 2.32 |
| K2–Rb2 | 4.589 | 1 | 0.020 | 2.29 | 2.29 |
| K1–K2 | 4.201 | 1 | 0.016 | 2.10 | 2.10 |
| Cs3–Rb7 | 4.509 | 1 | 0.016 | 2.34 | 2.16 |
| Cs6–Rb7 | 4.525 | 1 | 0.016 | 2.35 | 2.17 |
| Cs6–Rb1 | 4.585 | 1 | 0.015 | 2.38 | 2.20 |

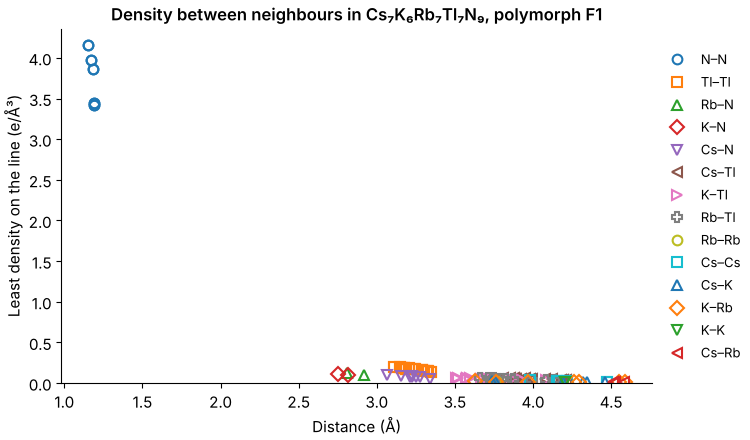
Ordering F1-950 (P1). The least electron density on the straight line between each pair of neighbours, against their distance.

This is the density in e/Å³ along the densest contact of each pair of elements, against the share of the way from the first atom to the second.

| Share | N–N, 1.15 Å | Tl–Tl, 3.11 Å | Rb–N, 2.81 Å | K–N, 2.75 Å | Cs–N, 3.06 Å | Cs–Tl, 3.81 Å | K–Tl, 3.52 Å | Rb–Tl, 3.75 Å | Rb–Rb, 3.76 Å | Cs–Cs, 3.98 Å | Cs–K, 3.76 Å | K–Rb, 3.63 Å | K–K, 4.20 Å | Cs–Rb, 4.51 Å |
| --- | --- | --- | --- | --- | --- | --- | --- | --- | --- | --- | --- | --- | --- | --- |
| 0.15 | 19.7 | 16.5 | 10.3 | 4.73 | 16.1 | 5.81 | 3.55 | 3.38 | 3.35 | 4.71 | 6.2 | 3.4 | 2.53 | 2.76 |
| 0.20 | 7.87 | 6.46 | 3.4 | 3.33 | 4.18 | 1.83 | 1.85 | 1.69 | 1.69 | 1.62 | 1.93 | 1.69 | 0.972 | 1.12 |
| 0.25 | 5.21 | 2.45 | 2 | 1.99 | 1.8 | 0.94 | 0.785 | 0.799 | 0.804 | 0.834 | 1.01 | 0.695 | 0.327 | 0.513 |
| 0.30 | 4.59 | 1.03 | 1.18 | 1.04 | 1.05 | 0.477 | 0.316 | 0.347 | 0.349 | 0.408 | 0.526 | 0.268 | 0.11 | 0.215 |
| 0.35 | 4.38 | 0.511 | 0.655 | 0.513 | 0.617 | 0.233 | 0.136 | 0.153 | 0.148 | 0.189 | 0.259 | 0.104 | 0.0426 | 0.088 |
| 0.40 | 4.26 | 0.303 | 0.351 | 0.256 | 0.347 | 0.12 | 0.0771 | 0.0798 | 0.0647 | 0.0872 | 0.125 | 0.0454 | 0.0226 | 0.0391 |
| 0.45 | 4.18 | 0.22 | 0.197 | 0.144 | 0.197 | 0.0762 | 0.0668 | 0.0607 | 0.0335 | 0.045 | 0.063 | 0.0268 | 0.0169 | 0.0217 |
| 0.50 | 4.15 | 0.199 | 0.135 | 0.112 | 0.124 | 0.0697 | 0.0805 | 0.0681 | 0.0257 | 0.0339 | 0.0367 | 0.0261 | 0.0158 | 0.0164 |
| 0.55 | 4.18 | 0.223 | 0.135 | 0.132 | 0.106 | 0.0871 | 0.115 | 0.095 | 0.0336 | 0.0448 | 0.0299 | 0.0402 | 0.0171 | 0.0167 |
| 0.60 | 4.26 | 0.308 | 0.193 | 0.205 | 0.137 | 0.131 | 0.179 | 0.147 | 0.0652 | 0.0867 | 0.0405 | 0.0814 | 0.0229 | 0.0234 |
| 0.65 | 4.38 | 0.516 | 0.326 | 0.351 | 0.228 | 0.22 | 0.308 | 0.248 | 0.149 | 0.188 | 0.0853 | 0.183 | 0.0432 | 0.0469 |
| 0.70 | 4.59 | 1.03 | 0.589 | 0.632 | 0.422 | 0.424 | 0.602 | 0.47 | 0.352 | 0.407 | 0.219 | 0.42 | 0.111 | 0.122 |
| 0.75 | 5.22 | 2.45 | 1.09 | 1.15 | 0.821 | 0.962 | 1.39 | 1.05 | 0.81 | 0.833 | 0.588 | 0.927 | 0.329 | 0.345 |
| 0.80 | 7.87 | 6.45 | 1.95 | 2.01 | 1.58 | 2.71 | 3.86 | 2.91 | 1.7 | 1.62 | 1.5 | 1.86 | 0.976 | 0.938 |
| 0.85 | 19.7 | 16.5 | 3.21 | 3.25 | 2.82 | 8.81 | 11.5 | 9.3 | 3.36 | 4.72 | 3.21 | 3.71 | 2.54 | 2.2 |

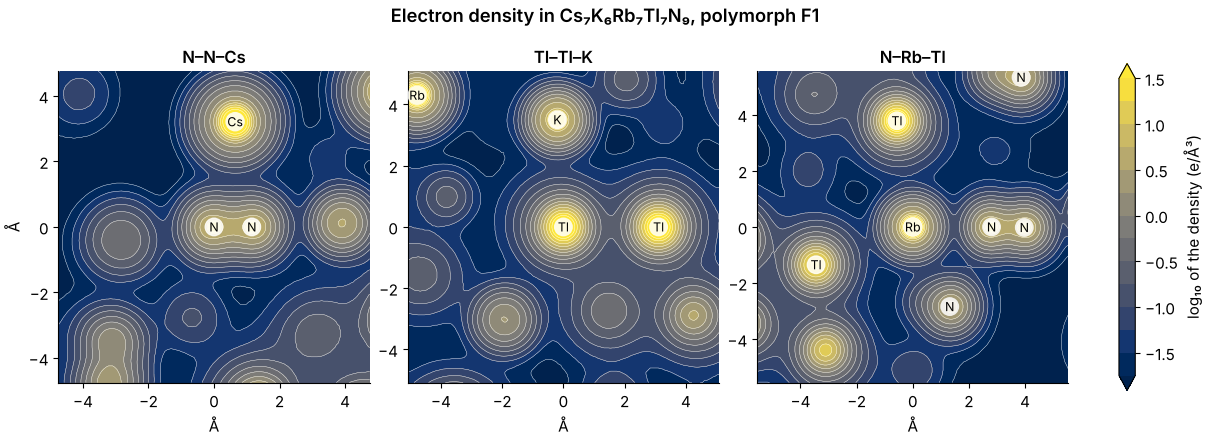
Ordering F1-950 (P1). The density of all electrons in planes through N–N–Cs, Tl–Tl–K and N–Rb–Tl, with contours a quarter of a decade apart. Atoms within 0.35 Å of a plane are labelled.

The electron localisation function, ELF, is near 1 where electrons pair, 0.5 in a uniform gas, and near 0 between closed shells. It was found from the smooth valence orbitals on a grid of 54×56×140 points, so it is only qualitative near a nucleus, and means nothing inside the cores. These are its values along the same lines.

| Share | N–N | Tl–Tl | Rb–N | K–N | Cs–N | Cs–Tl | K–Tl | Rb–Tl | Rb–Rb | Cs–Cs | Cs–K | K–Rb | K–K | Cs–Rb |
| --- | --- | --- | --- | --- | --- | --- | --- | --- | --- | --- | --- | --- | --- | --- |
| 0.25 | 0.50 | 0.24 | 0.89 | 0.87 | 0.89 | 0.89 | 0.81 | 0.85 | 0.87 | 0.90 | 0.91 | 0.82 | 0.68 | 0.86 |
| 0.30 | 0.65 | 0.35 | 0.88 | 0.84 | 0.90 | 0.82 | 0.54 | 0.69 | 0.77 | 0.85 | 0.87 | 0.64 | 0.29 | 0.72 |
| 0.35 | 0.76 | 0.34 | 0.82 | 0.69 | 0.86 | 0.60 | 0.15 | 0.31 | 0.53 | 0.71 | 0.77 | 0.26 | 0.05 | 0.38 |
| 0.40 | 0.83 | 0.26 | 0.56 | 0.33 | 0.72 | 0.22 | 0.04 | 0.07 | 0.16 | 0.33 | 0.53 | 0.04 | 0.02 | 0.09 |
| 0.45 | 0.86 | 0.23 | 0.21 | 0.07 | 0.37 | 0.08 | 0.06 | 0.05 | 0.02 | 0.05 | 0.18 | 0.01 | 0.03 | 0.02 |
| 0.50 | 0.87 | 0.24 | 0.04 | 0.03 | 0.09 | 0.09 | 0.20 | 0.17 | 0.01 | 0.01 | 0.03 | 0.01 | 0.04 | 0.02 |
| 0.55 | 0.87 | 0.25 | 0.06 | 0.09 | 0.05 | 0.24 | 0.38 | 0.41 | 0.02 | 0.05 | 0.01 | 0.04 | 0.03 | 0.01 |
| 0.60 | 0.83 | 0.28 | 0.29 | 0.45 | 0.15 | 0.39 | 0.42 | 0.51 | 0.17 | 0.32 | 0.02 | 0.23 | 0.02 | 0.02 |
| 0.65 | 0.77 | 0.35 | 0.68 | 0.80 | 0.55 | 0.40 | 0.40 | 0.46 | 0.54 | 0.71 | 0.16 | 0.58 | 0.06 | 0.09 |
| 0.70 | 0.65 | 0.36 | 0.88 | 0.90 | 0.84 | 0.41 | 0.42 | 0.44 | 0.77 | 0.85 | 0.55 | 0.79 | 0.30 | 0.41 |
| 0.75 | 0.49 | 0.24 | 0.92 | 0.92 | 0.91 | 0.40 | 0.36 | 0.41 | 0.87 | 0.90 | 0.80 | 0.88 | 0.68 | 0.76 |

| Pair | Mean ELF where the density is least |
| --- | --- |
| N–N | 0.82 |
| Tl–Tl | 0.24 |
| Rb–N | 0.04 |
| K–N | 0.03 |
| Cs–N | 0.04 |
| Cs–Tl | 0.06 |
| K–Tl | 0.05 |
| Rb–Tl | 0.05 |
| Rb–Rb | 0.01 |
| Cs–Cs | 0.01 |
| Cs–K | 0.01 |
| K–Rb | 0.04 |
| K–K | 0.04 |
| Cs–Rb | 0.02 |

Its maxima above 0.6 that lie over 0.45 Å from every nucleus mark bonding pairs, lone pairs, or the closed outer shell of an anion or a cation. One this close to a heavy atom can lie inside its core. In a void with almost no density the function is unreliable. Those over 0.5 Å beyond the nearest atom's covalent radius aren't listed. This is the highest beside each site.

| Nearest site | ELF | Fractional position | Distance (Å) | Next nearest | Its distance (Å) |
| --- | --- | --- | --- | --- | --- |
| N7 | 0.93 | 0.278 0.107 0.786 | 0.63 | N1 | 1.78 |
| N1 | 0.93 | 0.148 0.321 0.850 | 0.64 | N7 | 1.79 |
| N4 | 0.93 | 0.741 0.286 0.936 | 0.67 | N3 | 1.83 |
| N3 | 0.92 | 0.833 0.304 0.836 | 0.68 | N4 | 1.81 |
| N6 | 0.92 | 0.019 0.946 0.757 | 0.70 | N9 | 1.78 |
| N9 | 0.92 | 0.963 0.768 0.807 | 0.67 | N6 | 1.71 |
| Cs6 | 0.91 | 0.907 0.125 0.579 | 0.86 | Tl7 | 3.42 |
| Cs4 | 0.91 | 0.944 0.464 0.907 | 0.91 | N1 | 2.73 |
| Cs1 | 0.91 | 0.167 0.911 0.943 | 0.88 | N9 | 3.67 |
| Cs5 | 0.91 | 0.722 0.036 0.857 | 0.91 | N3 | 2.62 |
| Cs3 | 0.91 | 0.296 0.464 0.779 | 0.87 | N1 | 2.75 |
| Cs7 | 0.91 | 0.648 0.036 0.421 | 0.87 | Tl4 | 3.53 |
| Cs2 | 0.91 | 0.019 0.268 0.121 | 0.89 | Rb6 | 4.30 |
| N2 | 0.90 | 0.519 0.786 0.850 | 0.69 | N8 | 1.71 |
| N5 | 0.90 | 0.722 0.643 0.729 | 0.68 | N8 | 1.67 |
| Rb7 | 0.90 | 0.944 0.304 0.764 | 0.74 | N7 | 2.49 |
| Rb1 | 0.90 | 0.611 0.589 0.629 | 0.76 | Tl1 | 3.00 |
| Rb4 | 0.90 | 0.204 0.000 0.300 | 0.75 | Rb3 | 4.40 |
| Rb2 | 0.90 | 0.204 0.464 0.386 | 0.76 | Tl4 | 3.33 |
| Rb5 | 0.90 | 0.685 0.589 0.257 | 0.75 | Rb3 | 4.28 |
| Rb3 | 0.90 | 0.167 0.696 0.171 | 0.76 | Rb5 | 4.28 |
| Rb6 | 0.89 | 0.574 0.161 0.193 | 0.76 | K3 | 4.34 |
| K5 | 0.88 | 0.815 0.839 0.721 | 0.68 | N9 | 2.66 |
| K4 | 0.88 | 0.370 0.964 0.729 | 0.68 | N7 | 2.47 |
| K2 | 0.88 | 0.870 0.411 0.429 | 0.65 | Tl4 | 3.29 |
| K6 | 0.88 | 0.500 0.375 0.029 | 0.70 | N4 | 3.44 |
| K1 | 0.88 | 0.296 0.804 0.521 | 0.68 | Cs6 | 3.11 |
| K3 | 0.88 | 0.630 0.821 0.057 | 0.66 | Rb3 | 4.44 |
| N8 | 0.84 | 0.648 0.661 0.771 | 0.54 | N5 | 0.67 |
| Tl1 | 0.60 | 0.185 0.768 0.671 | 1.85 | K4 | 2.55 |

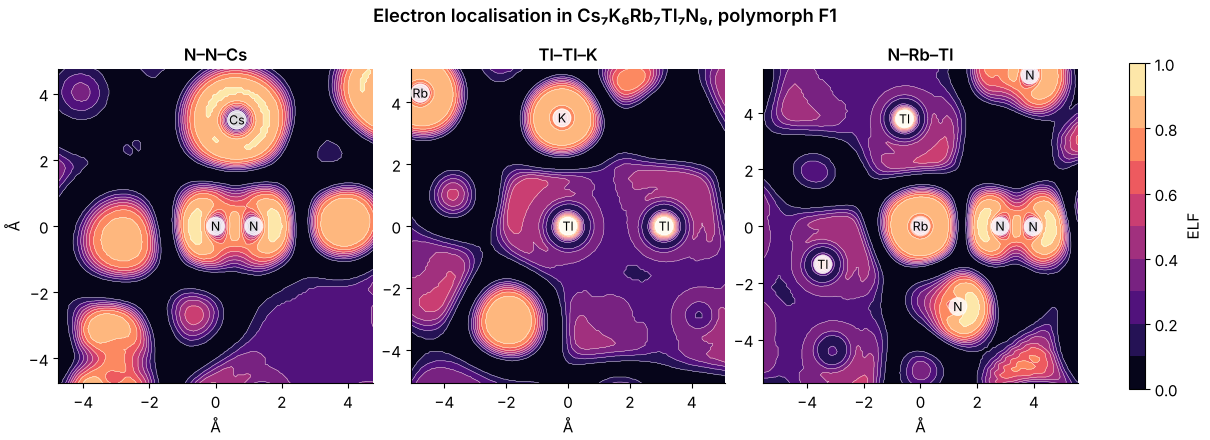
Ordering F1-950 (P1). The electron localisation function of the valence electrons in planes through N–N–Cs, Tl–Tl–K and N–Rb–Tl. Atoms within 0.35 Å of a plane are labelled, and values inside their cores mean nothing. Any specks or ragged edges where the density is low are numerical noise.

VASP averages an electron's electrostatic energy in the smooth density over a small sphere round each nucleus. Between atoms of one element, a lower energy tends to bind the core electrons more tightly. It isn't a core level, which also feels exchange and correlation, and the true shape of the atom's own shells inside its sphere. So calculated core levels can split by more or less. These are VASP's values in eV, with the atoms in order of atomic number.

```
 average (electrostatic) potential at core
       1-127.8287       2-127.3453       3-127.6151       4-127.6431       5-127.3616
       6-127.4232       7-127.7961       8-131.1646       9-127.3955      10 -86.2854
      11 -86.4343      12 -86.6717      13 -86.2326      14 -86.3307      15 -86.5282
      16 -60.8729      17 -61.1881      18 -61.5363      19 -61.4429      20 -61.4689
      21 -61.4838      22 -60.8133      23 -78.4043      24 -78.8733      25 -78.4919
      26 -78.3936      27 -78.4950      28 -78.1502      29 -78.4254      30 -57.0636
      31 -57.0406      32 -56.9973      33 -57.1049      34 -57.0531      35 -57.0774
      36 -57.0787
```

| Site | Energy at the core (eV) | Below the element's mean (eV) | Madelung potential of the Bader charges (V) | Of the nominal charges (V) |
| --- | --- | --- | --- | --- |
| Cs1 | -78.404 | -0.06 | -4.55 | -81.95 |
| Cs2 | -78.873 | +0.41 | -0.73 | -4.67 |
| Cs3 | -78.492 | +0.03 | -5.80 | -82.79 |
| Cs4 | -78.394 | -0.07 | -4.84 | -87.56 |
| Cs5 | -78.495 | +0.03 | -5.10 | -89.68 |
| Cs6 | -78.150 | -0.31 | -4.60 | +21.74 |
| Cs7 | -78.425 | -0.04 | -2.02 | +51.39 |
| Rb1 | -60.873 | -0.39 | -5.67 | +0.10 |
| K1 | -86.285 | -0.13 | -4.28 | +43.84 |
| K2 | -86.434 | +0.02 | -2.53 | +51.32 |
| Rb2 | -61.188 | -0.07 | -1.46 | +53.04 |
| K3 | -86.672 | +0.26 | +3.82 | -16.81 |
| Rb3 | -61.536 | +0.28 | +0.25 | +15.71 |
| Rb4 | -61.443 | +0.18 | +1.04 | +48.98 |
| Rb5 | -61.469 | +0.21 | +3.38 | +39.10 |
| Rb6 | -61.484 | +0.23 | +1.73 | +30.80 |
| K4 | -86.233 | -0.18 | -6.97 | -59.93 |
| K5 | -86.331 | -0.08 | -6.26 | -48.29 |
| Rb7 | -60.813 | -0.44 | -6.40 | -71.45 |
| K6 | -86.528 | +0.11 | -0.68 | -41.81 |
| Tl1 | -57.064 | 0.00 | +0.06 | -2.41 |
| Tl2 | -57.041 | -0.02 | -0.16 | -20.52 |
| Tl3 | -56.997 | -0.06 | -0.62 | +38.61 |
| Tl4 | -57.105 | +0.05 | +1.58 | +48.79 |
| Tl5 | -57.053 | -0.01 | +1.03 | +40.76 |
| Tl6 | -57.077 | +0.02 | +0.24 | +19.66 |
| Tl7 | -57.079 | +0.02 | -2.39 | +7.53 |
| N1 | -127.829 | -0.12 | +0.26 | -81.70 |
| N2 | -127.345 | -0.61 | -1.38 | -86.63 |
| N3 | -127.615 | -0.34 | -0.70 | -85.45 |
| N4 | -127.643 | -0.31 | +0.15 | -73.83 |
| N5 | -127.362 | -0.59 | -1.14 | -69.09 |
| N6 | -127.423 | -0.53 | +0.42 | -73.68 |
| N7 | -127.796 | -0.16 | -0.22 | -78.07 |
| N8 | -131.165 | +3.21 | -0.11 | -97.01 |
| N9 | -127.395 | -0.56 | +0.96 | -77.72 |

The Madelung potentials are Ewald sums over point charges at the other nuclei. A higher one binds electrons more tightly, but it leaves out the atom's own charge and the shapes of its neighbours, so it need not follow small shifts. Their energy, E = ½ Σ qV, is -0.63 eV per atom with the Bader charges and 28.79 with the nominal ones.

### Means over the orderings

The weights are scaled to add to one: 0.535, 0.265, 0.128 and 0.072. The spread is the weighted standard deviation.

| Element | Bader charge (e) | Spread between orderings (e) | Volume (Å³) |
| --- | --- | --- | --- |
| Cs | +0.630 | 0.022 | 49.48 |
| Rb | +0.415 | 0.077 | 57.73 |
| K | +0.129 | 0.083 | 68.90 |
| Tl | -0.660 | 0.004 | 47.39 |
| N | -0.385 | 0.006 | 18.39 |

| Pair | Distance (Å) | Least density (e/Å³) | Orderings that have it |
| --- | --- | --- | --- |
| N–N | 1.172 | 3.825 | F1-232 (P1), F1-557 (P1), F1-1 (P1) and F1-950 (P1) |
| Tl–Tl | 3.232 | 0.171 | F1-232 (P1), F1-557 (P1), F1-1 (P1) and F1-950 (P1) |
| Cs–N | 3.161 | 0.090 | F1-232 (P1), F1-557 (P1), F1-1 (P1) and F1-950 (P1) |
| Rb–N | 2.972 | 0.093 | F1-232 (P1), F1-557 (P1), F1-1 (P1) and F1-950 (P1) |
| K–Tl | 3.661 | 0.055 | F1-232 (P1), F1-557 (P1), F1-1 (P1) and F1-950 (P1) |
| Cs–Tl | 3.983 | 0.054 | F1-232 (P1), F1-557 (P1), F1-1 (P1) and F1-950 (P1) |
| Rb–Tl | 3.909 | 0.047 | F1-232 (P1), F1-557 (P1), F1-1 (P1) and F1-950 (P1) |
| Cs–Cs | 4.240 | 0.025 | F1-232 (P1), F1-557 (P1), F1-1 (P1) and F1-950 (P1) |
| Cs–Rb | 4.188 | 0.020 | F1-232 (P1), F1-557 (P1), F1-1 (P1) and F1-950 (P1) |
| K–K | 4.171 | 0.018 | F1-232 (P1), F1-557 (P1), F1-1 (P1) and F1-950 (P1) |
| Rb–Rb | 4.275 | 0.017 | F1-232 (P1), F1-557 (P1), F1-1 (P1) and F1-950 (P1) |
| Cs–K | 4.246 | 0.018 | F1-232 (P1), F1-557 (P1), F1-1 (P1) and F1-950 (P1) |
| K–Rb | 4.330 | 0.017 | F1-232 (P1), F1-557 (P1), F1-1 (P1) and F1-950 (P1) |
| K–N | 2.908 | 0.082 | F1-557 (P1) and F1-950 (P1) |

## Local structure and the atoms' vibrations of polymorph F1

The phonons here are calculated in the learned interatomic potential that was used for the structure search.

Total scattering and X-ray absorption fine structure see distances between atoms, blurred by vibration. Neighbours tend to move together, so the blur is less than their separate motions would give. For two atoms joined by the unit vector d, the mean square relative displacement is σ² = d·U₁·d + d·U₂·d − 2⟨(d·u₁)(d·u₂)⟩, where U is an atom's own mean square displacement and the last term is summed over all the phonons with their phases.

Polymorph F1 is an ensemble of orderings, and the values are those of ordering F1-950 (P1, 36 atoms) alone. It stands for 7% of the weight at 300 K, which is its own and that of any other orderings that weren't calculated and are assigned to it. It is periodic, so disorder among the sites isn't included.

### Polymorph F1

The phonons are the learned potential's, from a supercell of 1008 atoms and a mesh of 12×10×4 wave vectors. Distances are those of its static structure, with no thermal expansion.

#### Near contacts

Each row is a set of contacts that symmetry makes equal, in the first shell of its two elements. Two elements are listed if their shortest distance is within 1.25 times the larger of their nearest-neighbour distances. A shell ends at the widest gap in their distances that begins within 1.35 times the shortest. σ² is in Å². The last column is the share of the two atoms' separate motion at 300 K that their moving together removes.

| Pair | Length (Å) | In the primitive cell | σ² at 20 K | σ² at 100 K | σ² at 200 K | σ² at 300 K | σ² at 450 K | σ² at 600 K | Correlation |
| --- | --- | --- | --- | --- | --- | --- | --- | --- | --- |
| N–N | 1.174 | 1 | 0.0013 | 0.0013 | 0.0013 | 0.0013 | 0.0013 | 0.0014 | 98% |
| N–N | 1.176 | 1 | 0.0013 | 0.0013 | 0.0013 | 0.0013 | 0.0014 | 0.0014 | 99% |
| N–N | 1.181 | 1 | 0.0013 | 0.0013 | 0.0013 | 0.0013 | 0.0014 | 0.0014 | 99% |
| N–N | 1.181 | 1 | 0.0013 | 0.0013 | 0.0013 | 0.0013 | 0.0014 | 0.0014 | 99% |
| N–N | 1.183 | 1 | 0.0014 | 0.0014 | 0.0014 | 0.0014 | 0.0014 | 0.0014 | 98% |
| K–N | 2.748 | 1 | 0.0064 | 0.0081 | 0.0126 | 0.0178 | 0.0259 | 0.0341 | 79% |
| K–N | 2.827 | 1 | 0.0087 | 0.0110 | 0.0173 | 0.0245 | 0.0357 | 0.0471 | 72% |
| K–N | 2.836 | 1 | 0.0092 | 0.0144 | 0.0247 | 0.0359 | 0.0529 | 0.0701 | 73% |
| K–N | 2.883 | 1 | 0.0085 | 0.0106 | 0.0162 | 0.0227 | 0.0331 | 0.0436 | 74% |
| K–N | 2.896 | 1 | 0.0090 | 0.0113 | 0.0175 | 0.0247 | 0.0361 | 0.0476 | 73% |
| K–N | 2.966 | 1 | 0.0127 | 0.0255 | 0.0468 | 0.0689 | 0.1024 | 0.1361 | 36% |
| K–N | 3.027 | 1 | 0.0090 | 0.0161 | 0.0282 | 0.0410 | 0.0605 | 0.0802 | 52% |
| K–N | 3.063 | 1 | 0.0165 | 0.0371 | 0.0691 | 0.1021 | 0.1521 | 0.2023 | 44% |
| K–N | 3.413 | 1 | 0.0085 | 0.0156 | 0.0276 | 0.0401 | 0.0593 | 0.0786 | 54% |
| K–N | 3.416 | 1 | 0.0250 | 0.0751 | 0.1453 | 0.2165 | 0.3238 | 0.4313 | −18% |
| Rb–N | 2.850 | 1 | 0.0052 | 0.0068 | 0.0108 | 0.0153 | 0.0223 | 0.0294 | 80% |
| Rb–N | 2.914 | 1 | 0.0065 | 0.0082 | 0.0124 | 0.0173 | 0.0251 | 0.0330 | 79% |
| Rb–N | 2.980 | 1 | 0.0086 | 0.0134 | 0.0231 | 0.0334 | 0.0494 | 0.0654 | 78% |
| Rb–N | 3.121 | 1 | 0.0094 | 0.0138 | 0.0233 | 0.0336 | 0.0495 | 0.0656 | 61% |
| Rb–N | 3.151 | 1 | 0.0120 | 0.0266 | 0.0499 | 0.0738 | 0.1100 | 0.1462 | 41% |
| Rb–N | 3.243 | 1 | 0.0218 | 0.0660 | 0.1279 | 0.1907 | 0.2852 | 0.3799 | 2% |
| Cs–N | 3.038 | 1 | 0.0074 | 0.0097 | 0.0157 | 0.0223 | 0.0327 | 0.0432 | 80% |
| Cs–N | 3.076 | 1 | 0.0066 | 0.0091 | 0.0144 | 0.0203 | 0.0296 | 0.0390 | 76% |
| Cs–N | 3.105 | 1 | 0.0068 | 0.0092 | 0.0144 | 0.0203 | 0.0296 | 0.0390 | 76% |
| Cs–N | 3.121 | 1 | 0.0072 | 0.0112 | 0.0191 | 0.0277 | 0.0408 | 0.0540 | 75% |
| Cs–N | 3.139 | 1 | 0.0071 | 0.0098 | 0.0156 | 0.0222 | 0.0324 | 0.0428 | 73% |
| Cs–N | 3.171 | 1 | 0.0080 | 0.0115 | 0.0189 | 0.0271 | 0.0398 | 0.0527 | 72% |
| Cs–N | 3.177 | 1 | 0.0115 | 0.0197 | 0.0350 | 0.0513 | 0.0760 | 0.1010 | 70% |
| Cs–N | 3.215 | 1 | 0.0082 | 0.0119 | 0.0197 | 0.0283 | 0.0416 | 0.0551 | 69% |
| Cs–N | 3.216 | 1 | 0.0082 | 0.0121 | 0.0201 | 0.0288 | 0.0424 | 0.0561 | 70% |
| Cs–N | 3.224 | 1 | 0.0080 | 0.0113 | 0.0185 | 0.0266 | 0.0390 | 0.0516 | 69% |
| Cs–N | 3.240 | 1 | 0.0138 | 0.0274 | 0.0503 | 0.0743 | 0.1105 | 0.1470 | 50% |
| Cs–N | 3.255 | 1 | 0.0094 | 0.0228 | 0.0430 | 0.0636 | 0.0948 | 0.1260 | 64% |
| Cs–N | 3.260 | 1 | 0.0088 | 0.0130 | 0.0219 | 0.0316 | 0.0466 | 0.0617 | 65% |
| Cs–N | 3.264 | 1 | 0.0102 | 0.0186 | 0.0333 | 0.0487 | 0.0723 | 0.0960 | 51% |
| Cs–N | 3.285 | 1 | 0.0070 | 0.0142 | 0.0254 | 0.0371 | 0.0549 | 0.0728 | 61% |
| Cs–N | 3.291 | 1 | 0.0098 | 0.0161 | 0.0282 | 0.0411 | 0.0608 | 0.0807 | 69% |
| Cs–N | 3.325 | 1 | 0.0097 | 0.0205 | 0.0381 | 0.0562 | 0.0836 | 0.1112 | 40% |
| Cs–N | 3.343 | 1 | 0.0086 | 0.0201 | 0.0373 | 0.0549 | 0.0815 | 0.1083 | 53% |
| Cs–N | 3.388 | 1 | 0.0171 | 0.0384 | 0.0724 | 0.1072 | 0.1600 | 0.2129 | 42% |
| Cs–N | 3.406 | 1 | 0.0187 | 0.0476 | 0.0906 | 0.1347 | 0.2011 | 0.2677 | 11% |
| Cs–N | 3.418 | 1 | 0.0141 | 0.0321 | 0.0602 | 0.0890 | 0.1327 | 0.1765 | 58% |
| Cs–N | 3.530 | 1 | 0.0210 | 0.0578 | 0.1110 | 0.1653 | 0.2471 | 0.3290 | 25% |
| Cs–N | 3.580 | 1 | 0.0192 | 0.0473 | 0.0903 | 0.1341 | 0.2003 | 0.2667 | 34% |
| Cs–N | 3.666 | 1 | 0.0153 | 0.0419 | 0.0801 | 0.1191 | 0.1778 | 0.2367 | 5% |
| Cs–N | 3.670 | 1 | 0.0131 | 0.0336 | 0.0633 | 0.0938 | 0.1400 | 0.1862 | 41% |
| Cs–N | 3.681 | 1 | 0.0241 | 0.0777 | 0.1514 | 0.2259 | 0.3380 | 0.4503 | −16% |
| Cs–N | 3.803 | 1 | 0.0187 | 0.0534 | 0.1028 | 0.1530 | 0.2287 | 0.3046 | 12% |
| Cs–N | 3.804 | 1 | 0.0101 | 0.0228 | 0.0421 | 0.0621 | 0.0924 | 0.1228 | 42% |
| Cs–N | 3.805 | 1 | 0.0075 | 0.0162 | 0.0297 | 0.0436 | 0.0647 | 0.0859 | 48% |
| Cs–K | 3.731 | 1 | 0.0067 | 0.0130 | 0.0241 | 0.0357 | 0.0531 | 0.0707 | 59% |
| Cs–K | 3.732 | 1 | 0.0063 | 0.0129 | 0.0239 | 0.0353 | 0.0526 | 0.0700 | 57% |
| K–Tl | 3.521 | 1 | 0.0056 | 0.0104 | 0.0190 | 0.0280 | 0.0417 | 0.0554 | 64% |
| K–Tl | 3.559 | 1 | 0.0062 | 0.0126 | 0.0235 | 0.0348 | 0.0518 | 0.0689 | 63% |
| K–Tl | 3.561 | 1 | 0.0057 | 0.0113 | 0.0209 | 0.0309 | 0.0460 | 0.0611 | 64% |
| K–Tl | 3.606 | 1 | 0.0060 | 0.0124 | 0.0230 | 0.0340 | 0.0507 | 0.0674 | 55% |
| K–Tl | 3.631 | 1 | 0.0063 | 0.0131 | 0.0245 | 0.0363 | 0.0540 | 0.0719 | 56% |
| K–Tl | 3.638 | 1 | 0.0058 | 0.0117 | 0.0217 | 0.0321 | 0.0478 | 0.0635 | 51% |
| K–Tl | 3.675 | 1 | 0.0070 | 0.0160 | 0.0302 | 0.0448 | 0.0669 | 0.0890 | 54% |
| K–Tl | 3.693 | 1 | 0.0064 | 0.0146 | 0.0274 | 0.0407 | 0.0607 | 0.0807 | 44% |
| K–Tl | 3.708 | 1 | 0.0060 | 0.0123 | 0.0228 | 0.0337 | 0.0502 | 0.0668 | 46% |
| K–Tl | 3.711 | 1 | 0.0075 | 0.0174 | 0.0330 | 0.0489 | 0.0731 | 0.0973 | 51% |
| K–Tl | 3.741 | 1 | 0.0076 | 0.0180 | 0.0342 | 0.0508 | 0.0758 | 0.1009 | 36% |
| K–Tl | 3.778 | 1 | 0.0077 | 0.0186 | 0.0355 | 0.0527 | 0.0787 | 0.1047 | 43% |
| K–Tl | 3.835 | 1 | 0.0070 | 0.0168 | 0.0319 | 0.0473 | 0.0707 | 0.0941 | 37% |
| K–Tl | 4.045 | 1 | 0.0091 | 0.0254 | 0.0490 | 0.0729 | 0.1090 | 0.1452 | 23% |
| K–Tl | 4.051 | 1 | 0.0097 | 0.0285 | 0.0553 | 0.0824 | 0.1232 | 0.1642 | 11% |
| Rb–Tl | 3.682 | 1 | 0.0046 | 0.0116 | 0.0222 | 0.0330 | 0.0494 | 0.0657 | 62% |
| Rb–Tl | 3.726 | 1 | 0.0045 | 0.0113 | 0.0216 | 0.0321 | 0.0480 | 0.0639 | 53% |
| Rb–Tl | 3.735 | 1 | 0.0050 | 0.0127 | 0.0245 | 0.0364 | 0.0545 | 0.0725 | 59% |
| Rb–Tl | 3.745 | 1 | 0.0051 | 0.0132 | 0.0255 | 0.0379 | 0.0567 | 0.0755 | 62% |
| Rb–Tl | 3.759 | 1 | 0.0046 | 0.0115 | 0.0220 | 0.0326 | 0.0488 | 0.0650 | 48% |
| Rb–Tl | 3.775 | 1 | 0.0046 | 0.0118 | 0.0226 | 0.0336 | 0.0502 | 0.0669 | 45% |
| Rb–Tl | 3.826 | 1 | 0.0056 | 0.0159 | 0.0308 | 0.0459 | 0.0686 | 0.0914 | 47% |
| Rb–Tl | 3.840 | 1 | 0.0050 | 0.0135 | 0.0260 | 0.0387 | 0.0579 | 0.0771 | 45% |
| Rb–Tl | 3.871 | 1 | 0.0052 | 0.0140 | 0.0270 | 0.0403 | 0.0602 | 0.0802 | 46% |
| Rb–Tl | 3.906 | 1 | 0.0061 | 0.0179 | 0.0347 | 0.0518 | 0.0776 | 0.1033 | 43% |
| Rb–Tl | 4.052 | 1 | 0.0068 | 0.0210 | 0.0411 | 0.0614 | 0.0919 | 0.1224 | 41% |
| Rb–Tl | 4.180 | 1 | 0.0066 | 0.0202 | 0.0393 | 0.0587 | 0.0879 | 0.1171 | 41% |
| Cs–Tl | 3.765 | 1 | 0.0038 | 0.0098 | 0.0188 | 0.0281 | 0.0420 | 0.0559 | 67% |
| Cs–Tl | 3.768 | 1 | 0.0038 | 0.0098 | 0.0189 | 0.0282 | 0.0421 | 0.0561 | 70% |
| Cs–Tl | 3.809 | 1 | 0.0042 | 0.0115 | 0.0223 | 0.0333 | 0.0498 | 0.0664 | 54% |
| Cs–Tl | 3.853 | 1 | 0.0045 | 0.0127 | 0.0247 | 0.0369 | 0.0552 | 0.0735 | 60% |
| Cs–Tl | 3.916 | 1 | 0.0047 | 0.0139 | 0.0270 | 0.0403 | 0.0603 | 0.0803 | 47% |
| Cs–Tl | 3.916 | 1 | 0.0046 | 0.0135 | 0.0263 | 0.0393 | 0.0588 | 0.0784 | 43% |
| Cs–Tl | 3.916 | 1 | 0.0046 | 0.0139 | 0.0271 | 0.0404 | 0.0604 | 0.0805 | 49% |
| Cs–Tl | 3.936 | 1 | 0.0044 | 0.0126 | 0.0245 | 0.0366 | 0.0547 | 0.0729 | 43% |
| Cs–Tl | 3.992 | 1 | 0.0053 | 0.0163 | 0.0319 | 0.0477 | 0.0714 | 0.0952 | 48% |
| Cs–Tl | 4.087 | 1 | 0.0058 | 0.0189 | 0.0371 | 0.0554 | 0.0829 | 0.1105 | 35% |
| Cs–Tl | 4.114 | 1 | 0.0054 | 0.0174 | 0.0341 | 0.0510 | 0.0763 | 0.1017 | 30% |
| Cs–Tl | 4.175 | 1 | 0.0058 | 0.0189 | 0.0371 | 0.0555 | 0.0831 | 0.1107 | 34% |
| Cs–Tl | 4.203 | 1 | 0.0059 | 0.0196 | 0.0385 | 0.0576 | 0.0863 | 0.1149 | 28% |
| Cs–Tl | 4.478 | 1 | 0.0115 | 0.0471 | 0.0935 | 0.1400 | 0.2099 | 0.2797 | 2% |
| Cs–Tl | 4.711 | 1 | 0.0058 | 0.0190 | 0.0372 | 0.0557 | 0.0833 | 0.1111 | 19% |
| Cs–Tl | 5.050 | 1 | 0.0072 | 0.0263 | 0.0519 | 0.0777 | 0.1164 | 0.1551 | 23% |
| Tl–Tl | 3.081 | 1 | 0.0022 | 0.0046 | 0.0085 | 0.0126 | 0.0188 | 0.0251 | 83% |
| Tl–Tl | 3.104 | 1 | 0.0022 | 0.0048 | 0.0090 | 0.0134 | 0.0200 | 0.0266 | 80% |
| Tl–Tl | 3.129 | 1 | 0.0023 | 0.0049 | 0.0093 | 0.0137 | 0.0205 | 0.0273 | 77% |
| Tl–Tl | 3.150 | 1 | 0.0025 | 0.0057 | 0.0109 | 0.0162 | 0.0242 | 0.0322 | 80% |
| Tl–Tl | 3.150 | 1 | 0.0024 | 0.0053 | 0.0100 | 0.0149 | 0.0222 | 0.0295 | 76% |
| Tl–Tl | 3.162 | 1 | 0.0024 | 0.0056 | 0.0106 | 0.0157 | 0.0234 | 0.0312 | 74% |
| Tl–Tl | 3.170 | 1 | 0.0025 | 0.0057 | 0.0109 | 0.0161 | 0.0241 | 0.0321 | 74% |
| Tl–Tl | 3.173 | 1 | 0.0025 | 0.0060 | 0.0114 | 0.0170 | 0.0254 | 0.0338 | 80% |
| Tl–Tl | 3.179 | 1 | 0.0025 | 0.0060 | 0.0114 | 0.0169 | 0.0252 | 0.0335 | 74% |
| Tl–Tl | 3.210 | 1 | 0.0027 | 0.0064 | 0.0122 | 0.0182 | 0.0271 | 0.0361 | 78% |
| Tl–Tl | 3.212 | 1 | 0.0029 | 0.0074 | 0.0142 | 0.0212 | 0.0316 | 0.0421 | 66% |
| Tl–Tl | 3.233 | 1 | 0.0026 | 0.0061 | 0.0116 | 0.0173 | 0.0258 | 0.0344 | 69% |
| Tl–Tl | 3.243 | 1 | 0.0027 | 0.0067 | 0.0128 | 0.0191 | 0.0285 | 0.0380 | 69% |
| Tl–Tl | 3.261 | 1 | 0.0030 | 0.0077 | 0.0149 | 0.0222 | 0.0331 | 0.0441 | 68% |
| Tl–Tl | 3.271 | 1 | 0.0027 | 0.0067 | 0.0129 | 0.0192 | 0.0286 | 0.0381 | 65% |
| Tl–Tl | 3.348 | 1 | 0.0022 | 0.0045 | 0.0084 | 0.0124 | 0.0185 | 0.0247 | 75% |

Where a shell is narrow, a measurement sees its thermal σ² and the static variance of its lengths added together. By kind, and split at any gap of over 0.2 Å, these are:

| Pair | Contacts in the primitive cell | Mean length (Å) | Static variance (Å²) | Thermal σ² at 20 K (Å²) | At 300 K | Range of lengths (Å) | Range of σ² at 300 K |
| --- | --- | --- | --- | --- | --- | --- | --- |
| N–N | 5 | 1.179 | 0.0000 | 0.0013 | 0.0013 | 1.174 to 1.183 | 0.0013 to 0.0014 |
| K–N from 2.75 Å | 8 | 2.906 | 0.0100 | 0.0100 | 0.0422 | 2.748 to 3.063 | 0.0178 to 0.1021 |
| K–N from 3.41 Å | 2 | 3.414 | 0.0000 | 0.0168 | 0.1283 | 3.413 to 3.416 | 0.0401 to 0.2165 |
| Rb–N | 6 | 3.043 | 0.0193 | 0.0106 | 0.0607 | 2.850 to 3.243 | 0.0153 to 0.1907 |
| Cs–N | 29 | 3.362 | 0.0520 | 0.0116 | 0.0693 | 3.038 to 3.805 | 0.0203 to 0.2259 |
| Cs–K | 2 | 3.732 | 0.0000 | 0.0065 | 0.0355 | 3.731 to 3.732 | 0.0353 to 0.0357 |
| K–Tl from 3.52 Å | 13 | 3.666 | 0.0077 | 0.0065 | 0.0396 | 3.521 to 3.835 | 0.0280 to 0.0527 |
| K–Tl from 4.04 Å | 2 | 4.048 | 0.0000 | 0.0094 | 0.0777 | 4.045 to 4.051 | 0.0729 to 0.0824 |
| Rb–Tl | 12 | 3.841 | 0.0196 | 0.0053 | 0.0419 | 3.682 to 4.180 | 0.0321 to 0.0614 |
| Cs–Tl from 3.77 Å | 13 | 3.958 | 0.0201 | 0.0048 | 0.0423 | 3.765 to 4.203 | 0.0281 to 0.0576 |
| Cs–Tl from 4.48 Å | 1 | 4.478 | 0.0000 | 0.0115 | 0.1400 | 4.478 to 4.478 | 0.1400 to 0.1400 |
| Cs–Tl from 4.71 Å | 1 | 4.711 | 0.0000 | 0.0058 | 0.0557 | 4.711 to 4.711 | 0.0557 to 0.0557 |
| Cs–Tl from 5.05 Å | 1 | 5.050 | 0.0000 | 0.0072 | 0.0777 | 5.050 to 5.050 | 0.0777 to 0.0777 |
| Tl–Tl | 16 | 3.192 | 0.0044 | 0.0025 | 0.0166 | 3.081 to 3.348 | 0.0124 to 0.0222 |

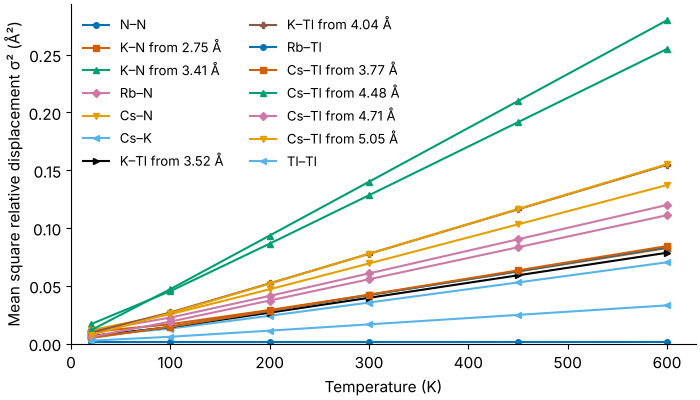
The mean σ² of each kind of near contact in F1. A stiff bond has a small value that rises slowly.

#### Pair distribution

Every pair within 13.5 Å adds a Gaussian of variance σ² at its distance. With ρᵢⱼ(r) the pairs of two elements per Å and per atom, each counted from both of its atoms, ρ the atoms per Å³ and w an element's weight, G(r) = Σ wᵢ·wⱼ·ρᵢⱼ(r)/(⟨w⟩²·r) − 4πr·ρ. Here ρ = 1/45.741. For X-rays w is taken as the atomic number, and for neutrons it is the natural element's scattering length in pymatgen's table. At 300 K, in 1/Å²:

| r (Å) | X-rays | neutrons |
| --- | --- | --- |
| 1.20 | −0.26 | 3.40 |
| 1.30 | −0.36 | −0.34 |
| 1.40 | −0.38 | −0.38 |
| 1.50 | −0.41 | −0.41 |
| 1.60 | −0.44 | −0.44 |
| 1.70 | −0.47 | −0.47 |
| 1.80 | −0.49 | −0.49 |
| 1.90 | −0.52 | −0.52 |
| 2.00 | −0.55 | −0.55 |
| 2.10 | −0.58 | −0.57 |
| 2.20 | −0.60 | −0.60 |
| 2.30 | −0.63 | −0.49 |
| 2.40 | −0.65 | −0.38 |
| 2.50 | −0.68 | −0.63 |
| 2.60 | −0.69 | −0.57 |
| 2.70 | −0.69 | −0.42 |
| 2.80 | −0.62 | −0.20 |
| 2.90 | −0.21 | 0.13 |
| 3.00 | 0.93 | 0.67 |
| 3.10 | 2.35 | 1.25 |
| 3.20 | 2.70 | 1.38 |
| 3.30 | 1.80 | 1.01 |
| 3.40 | 0.74 | 0.58 |
| 3.50 | 0.29 | 0.40 |
| 3.60 | 0.46 | 0.47 |
| 3.70 | 0.82 | 0.62 |
| 3.80 | 1.02 | 0.69 |
| 3.90 | 0.94 | 0.64 |
| 4.00 | 0.68 | 0.50 |
| 4.10 | 0.38 | 0.33 |
| 4.20 | 0.15 | 0.21 |
| 4.30 | 0.01 | 0.17 |
| 4.40 | −0.07 | 0.18 |
| 4.50 | −0.11 | 0.20 |
| 4.60 | −0.11 | 0.23 |
| 4.70 | −0.10 | 0.25 |
| 4.80 | −0.05 | 0.26 |
| 4.90 | 0.07 | 0.28 |
| 5.00 | 0.28 | 0.30 |
| 5.10 | 0.40 | 0.29 |
| 5.20 | 0.25 | 0.19 |
| 5.30 | −0.09 | 0.02 |
| 5.40 | −0.40 | −0.13 |
| 5.50 | −0.56 | −0.22 |
| 5.60 | −0.58 | −0.24 |
| 5.70 | −0.49 | −0.20 |
| 5.80 | −0.30 | −0.10 |
| 5.90 | −0.04 | 0.05 |
| 6.00 | 0.24 | 0.21 |
| 6.10 | 0.47 | 0.37 |
| 6.20 | 0.59 | 0.49 |
| 6.30 | 0.60 | 0.55 |
| 6.40 | 0.54 | 0.57 |
| 6.50 | 0.46 | 0.55 |
| 6.60 | 0.42 | 0.53 |
| 6.70 | 0.42 | 0.51 |
| 6.80 | 0.43 | 0.49 |
| 6.90 | 0.45 | 0.46 |
| 7.00 | 0.45 | 0.40 |
| 7.10 | 0.43 | 0.33 |
| 7.20 | 0.35 | 0.22 |
| 7.30 | 0.22 | 0.11 |
| 7.40 | 0.05 | 0.00 |
| 7.50 | −0.11 | −0.08 |
| 7.60 | −0.22 | −0.11 |
| 7.70 | −0.25 | −0.09 |
| 7.80 | −0.20 | −0.04 |
| 7.90 | −0.09 | 0.02 |
| 8.00 | 0.03 | 0.08 |

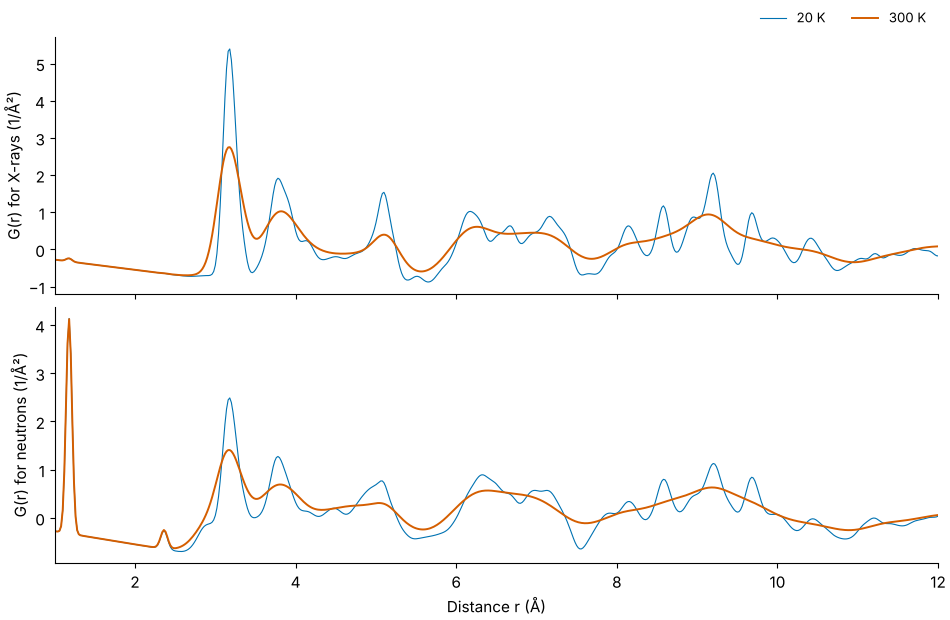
The reduced pair distribution function of F1 at 20 and 300 K, weighted for X-rays and for neutrons. The peaks' widths come from harmonic vibration alone, with no instrument's blur.

#### Kinetic energies and isotopes

An atom's kinetic energy K is half of its share of every mode's energy, and its mean force constant is its mass times its mean square angular frequency. K exceeds the classical 3kT/2 by an amount that, when hot, goes as the force constant over the mass, so among one element's sites the stiffest draws the heavy isotopes most. Modes too soft to count elsewhere are given their classical energy here. For a nominal isotope one unit heavier than the element's mean mass m, whether or not it has one, ln β = (K/kT − 3/2)/(m + 1), to first order in the mass. For the first site below at 300 K that is (61.833/25.852 − 1.5)/(14.01 + 1) = 59.43×10⁻³. Between two phases at equilibrium the difference of their 1000 ln β is the vibrational part of the fractionation, per thousand. In the heaviest elements the nucleus's size matters more.

| Element | Atoms | Nearest neighbour (Å) | K at 20 K (meV) | K at 300 K | K at 600 K | Force constant (N/m) | 1000 ln β at 300 K | At 600 K |
| --- | --- | --- | --- | --- | --- | --- | --- | --- |
| N | 1 | 1.176 | 39.956 | 61.833 | 94.119 | 465 | 59.43 | 21.35 |
| N | 1 | 1.181 | 44.604 | 65.035 | 95.457 | 484 | 67.68 | 23.07 |
| N | 1 | 1.174 | 40.540 | 62.499 | 94.601 | 480 | 61.14 | 21.97 |
| N | 1 | 1.174 | 39.020 | 62.077 | 94.387 | 475 | 60.06 | 21.69 |
| N | 1 | 1.181 | 44.641 | 65.171 | 95.558 | 487 | 68.03 | 23.20 |
| N | 1 | 1.183 | 38.182 | 61.092 | 93.471 | 442 | 57.52 | 20.51 |
| N | 1 | 1.176 | 41.310 | 62.430 | 94.439 | 473 | 60.96 | 21.76 |
| N | 1 | 1.181 | 73.020 | 85.314 | 110.552 | 945 | 119.95 | 42.52 |
| N | 1 | 1.183 | 37.917 | 60.793 | 93.259 | 437 | 56.75 | 20.24 |
| K | 1 | 3.606 | 8.367 | 39.408 | 77.872 | 20 | 0.61 | 0.15 |
| K | 1 | 3.521 | 7.227 | 39.244 | 77.790 | 14 | 0.45 | 0.11 |
| K | 1 | 4.625 | 5.209 | 39.000 | 77.667 | 7 | 0.21 | 0.05 |
| K | 1 | 2.836 | 8.846 | 39.507 | 77.922 | 23 | 0.70 | 0.18 |
| K | 1 | 2.827 | 9.425 | 39.644 | 77.992 | 27 | 0.84 | 0.21 |
| K | 1 | 2.748 | 6.587 | 39.224 | 77.780 | 14 | 0.43 | 0.11 |
| Rb | 1 | 3.151 | 6.080 | 39.102 | 77.718 | 22 | 0.14 | 0.04 |
| Rb | 1 | 3.735 | 4.747 | 38.958 | 77.646 | 12 | 0.08 | 0.02 |
| Rb | 1 | 4.737 | 3.891 | 38.878 | 77.606 | 7 | 0.04 | 0.01 |
| Rb | 1 | 4.180 | 4.118 | 38.897 | 77.616 | 8 | 0.05 | 0.01 |
| Rb | 1 | 4.463 | 3.898 | 38.880 | 77.607 | 7 | 0.05 | 0.01 |
| Rb | 1 | 4.757 | 3.921 | 38.880 | 77.607 | 7 | 0.05 | 0.01 |
| Rb | 1 | 2.850 | 6.992 | 39.279 | 77.808 | 34 | 0.22 | 0.06 |
| Cs | 1 | 3.171 | 4.305 | 38.935 | 77.635 | 17 | 0.05 | 0.01 |
| Cs | 1 | 4.787 | 3.434 | 38.842 | 77.588 | 7 | 0.02 | 0.00 |
| Cs | 1 | 3.038 | 5.223 | 39.031 | 77.683 | 27 | 0.07 | 0.02 |
| Cs | 1 | 3.105 | 4.812 | 38.990 | 77.662 | 22 | 0.06 | 0.02 |
| Cs | 1 | 3.076 | 5.158 | 39.036 | 77.685 | 27 | 0.07 | 0.02 |
| Cs | 1 | 3.731 | 4.996 | 38.987 | 77.661 | 22 | 0.06 | 0.02 |
| Cs | 1 | 3.853 | 4.167 | 38.903 | 77.618 | 13 | 0.04 | 0.01 |
| Tl | 1 | 3.081 | 5.518 | 39.053 | 77.694 | 45 | 0.05 | 0.01 |
| Tl | 1 | 3.104 | 5.426 | 39.042 | 77.688 | 43 | 0.05 | 0.01 |
| Tl | 1 | 3.129 | 5.707 | 39.066 | 77.700 | 47 | 0.05 | 0.01 |
| Tl | 1 | 3.129 | 5.503 | 39.051 | 77.693 | 44 | 0.05 | 0.01 |
| Tl | 1 | 3.150 | 5.186 | 39.012 | 77.673 | 38 | 0.04 | 0.01 |
| Tl | 1 | 3.104 | 5.549 | 39.056 | 77.695 | 45 | 0.05 | 0.01 |
| Tl | 1 | 3.081 | 5.967 | 39.102 | 77.719 | 53 | 0.06 | 0.02 |

### Limits

As a test, six supercells were drawn from the harmonic phonons' own distribution of displacements, with zero-point motion. This is the rms force that the harmonic constants miss in them, as a share of the whole, at the first of 100, 300 and 600 K where it passes 40%. The test's supercell is smaller than the phonons', and has harmonic constants of its own. A large share need not shift an element's mean frequency much.

| T (K) | All atoms of F1 | N | Cs | Tl | Rb | K |
| --- | --- | --- | --- | --- | --- | --- |
| 100 | 66% | 66% | 46% | 21% | 34% | 42% |

The motion is harmonic, so the peaks are symmetric. These values have no error bar of their own. For these phonons DFT's structure of F1 was relaxed afresh in the learned potential, which changed it by −2.2% in volume and up to 0.52 Å in an atom's place. The phonons are those of the result, which can differ from the search's structure too. In F1 66% of the rms force at 100 K isn't harmonic, so its values at that temperature and above are rough. No separate long-range electric term is added to the phonons, so the splitting of longitudinal from transverse optical modes is missing at Γ and rough near it. The list of Cs–K contacts stops at a gap after 3.732 Å. The next, at 4.158 Å, is still a close one, so the count doesn't give the coordination number.

## Fermi surface and conduction of Cs7K6Rb7Tl7N9 (F1)

The bands are VASP's, in r²SCAN, with a Hubbard U where the polymorph has one.

The values are those of state F1-557, which stands for 26% of the polymorph at 300 K. The other orderings are left out.

The cell, in Å, is the one relaxed in r²SCAN+rVV10, with 36 atoms. Tensors are in its Cartesian frame.

```
    8.5380     0.0000     0.0000
    3.6987     8.4120     0.0000
    0.6514     1.4184    23.0578
```

The density was found in r²SCAN without spin polarisation or U, in VASP, with plane waves to 500 eV on a 4×4×2 mesh. The density didn't settle in the first tries, of 38 and 73 steps, which the time below includes. The energy was then minimised directly in 50 steps, and the iterations shown are a restart from those orbitals. The levels were then calculated on a 10×8×4 mesh, at 164 distinct points, and BoltzTraP2's Fourier series carried them to a 63×63×21 one. All that took 11280 s on 60 CPUs (AMD EPYC). These are the levels of the 8 bands that come nearest to the Fermi level, in eV from VASP's value of it, at the 120 points where one is nearest.

| k | Band 162 | Band 163 | Band 164 | Band 165 | Band 166 | Band 167 | Band 168 | Band 169 |
| --- | --- | --- | --- | --- | --- | --- | --- | --- |
| (0.3, 0.125, 0) | −0.278 | −0.217 | −0.055 | 0.000 | 0.090 | 0.143 | 0.225 | 0.304 |
| (0.2, 0.25, 0) | −0.262 | −0.164 | −0.054 | 0.001 | 0.079 | 0.140 | 0.210 | 0.313 |
| (0.1, 0.5, 0.5) | −0.457 | −0.354 | −0.313 | −0.080 | −0.001 | 0.148 | 0.219 | 0.246 |
| (0.3, 0.5, 0) | −0.510 | −0.404 | −0.301 | −0.134 | −0.002 | 0.047 | 0.140 | 0.256 |
| (0.3, 0.125, 0.5) | −0.304 | −0.201 | −0.076 | 0.002 | 0.074 | 0.159 | 0.225 | 0.273 |
| (0.5, 0, 0) | −0.503 | −0.333 | −0.135 | 0.003 | 0.091 | 0.130 | 0.167 | 0.279 |
| (−0.3, 0.375, 0) | −0.550 | −0.392 | −0.291 | −0.233 | −0.063 | −0.003 | 0.144 | 0.253 |
| (−0.4, 0.25, 0.25) | −0.522 | −0.399 | −0.285 | −0.151 | −0.057 | 0.003 | 0.132 | 0.282 |
| (−0.1, 0.375, 0.25) | −0.436 | −0.337 | −0.261 | −0.113 | 0.003 | 0.161 | 0.197 | 0.228 |
| (0, 0.25, 0.5) | −0.449 | −0.284 | −0.114 | 0.003 | 0.091 | 0.155 | 0.217 | 0.344 |
| (−0.3, 0.25, 0.5) | −0.542 | −0.467 | −0.281 | −0.116 | −0.092 | 0.003 | 0.187 | 0.255 |
| (−0.3, −0.25, 0.25) | −0.270 | −0.223 | −0.096 | 0.004 | 0.055 | 0.102 | 0.177 | 0.275 |
| (−0.4, 0.25, 0) | −0.531 | −0.427 | −0.282 | −0.128 | −0.048 | 0.005 | 0.128 | 0.259 |
| (0.1, 0.5, 0.25) | −0.424 | −0.374 | −0.294 | −0.077 | −0.005 | 0.142 | 0.194 | 0.236 |
| (0, −0.25, 0.25) | −0.445 | −0.286 | −0.121 | 0.005 | 0.105 | 0.154 | 0.223 | 0.357 |
| (−0.2, −0.25, 0.25) | −0.261 | −0.157 | −0.069 | 0.005 | 0.077 | 0.136 | 0.214 | 0.286 |
| (−0.4, 0.25, 0.5) | −0.502 | −0.377 | −0.251 | −0.195 | −0.072 | −0.005 | 0.132 | 0.242 |
| (−0.1, 0.375, 0) | −0.434 | −0.324 | −0.255 | −0.116 | 0.006 | 0.153 | 0.189 | 0.224 |
| (−0.4, 0, 0.25) | −0.509 | −0.267 | −0.124 | −0.006 | 0.088 | 0.127 | 0.204 | 0.215 |
| (−0.3, 0.375, 0.25) | −0.556 | −0.369 | −0.277 | −0.261 | −0.072 | 0.006 | 0.163 | 0.236 |
| (0.4, −0.25, 0.25) | −0.506 | −0.411 | −0.260 | −0.157 | −0.061 | −0.006 | 0.131 | 0.226 |
| (0.4, 0, 0) | −0.519 | −0.271 | −0.117 | 0.007 | 0.097 | 0.129 | 0.204 | 0.255 |
| (0.3, 0.125, 0.25) | −0.279 | −0.195 | −0.083 | −0.007 | 0.114 | 0.169 | 0.194 | 0.300 |
| (0.5, 0, 0.25) | −0.471 | −0.322 | −0.167 | 0.008 | 0.095 | 0.119 | 0.176 | 0.223 |
| (0.2, 0.25, 0.25) | −0.253 | −0.171 | −0.024 | 0.008 | 0.097 | 0.123 | 0.190 | 0.302 |
| (0.3, 0.375, 0.25) | −0.435 | −0.275 | −0.219 | −0.008 | 0.024 | 0.111 | 0.188 | 0.241 |
| (−0.3, 0.25, 0) | −0.574 | −0.473 | −0.274 | −0.104 | −0.052 | −0.009 | 0.163 | 0.280 |
| (0, 0.25, 0.25) | −0.455 | −0.287 | −0.114 | 0.009 | 0.118 | 0.163 | 0.213 | 0.334 |
| (0.3, −0.25, 0.25) | −0.557 | −0.489 | −0.273 | −0.112 | −0.082 | 0.009 | 0.177 | 0.257 |
| (0.3, 0.25, 0.5) | −0.264 | −0.209 | −0.088 | −0.009 | 0.067 | 0.120 | 0.167 | 0.236 |
| (0.3, 0.25, 0.25) | −0.260 | −0.208 | −0.067 | −0.010 | 0.064 | 0.111 | 0.197 | 0.217 |
| (−0.3, 0.25, 0.25) | −0.557 | −0.454 | −0.280 | −0.106 | −0.069 | −0.010 | 0.176 | 0.269 |
| (0.5, −0.125, 0.25) | −0.464 | −0.299 | −0.209 | −0.148 | 0.010 | 0.114 | 0.174 | 0.237 |
| (0.5, 0.25, 0) | −0.472 | −0.419 | −0.238 | −0.098 | −0.011 | 0.053 | 0.139 | 0.243 |
| (−0.3, −0.125, 0.25) | −0.308 | −0.222 | −0.047 | 0.011 | 0.059 | 0.132 | 0.249 | 0.273 |
| (−0.4, 0.125, 0) | −0.504 | −0.335 | −0.265 | −0.113 | −0.012 | 0.137 | 0.181 | 0.300 |
| (−0.3, 0.5, 0.25) | −0.501 | −0.424 | −0.273 | −0.149 | −0.012 | 0.052 | 0.154 | 0.223 |
| (0.5, 0.125, 0) | −0.483 | −0.307 | −0.221 | −0.121 | 0.014 | 0.119 | 0.189 | 0.289 |
| (0.5, −0.25, 0.25) | −0.430 | −0.418 | −0.245 | −0.098 | −0.014 | 0.048 | 0.104 | 0.209 |
| (0.4, −0.125, 0.25) | −0.499 | −0.331 | −0.247 | −0.130 | −0.014 | 0.143 | 0.175 | 0.247 |
| (0, 0.25, 0) | −0.450 | −0.289 | −0.122 | 0.015 | 0.131 | 0.152 | 0.231 | 0.348 |
| (0.3, 0.25, 0) | −0.263 | −0.222 | −0.079 | 0.015 | 0.048 | 0.086 | 0.201 | 0.254 |
| (0.1, 0.5, 0) | −0.429 | −0.360 | −0.293 | −0.081 | 0.015 | 0.151 | 0.163 | 0.224 |
| (0.3, −0.375, 0.25) | −0.542 | −0.375 | −0.316 | −0.219 | −0.090 | 0.015 | 0.147 | 0.246 |
| (0.4, 0, 0.5) | −0.497 | −0.255 | −0.146 | 0.015 | 0.079 | 0.146 | 0.183 | 0.215 |
| (−0.4, 0.125, 0.5) | −0.459 | −0.327 | −0.251 | −0.155 | −0.015 | 0.140 | 0.184 | 0.213 |
| (0.5, 0.25, 0.5) | −0.448 | −0.417 | −0.221 | −0.117 | −0.015 | 0.049 | 0.096 | 0.214 |
| (−0.1, 0.25, 0.5) | −0.497 | −0.295 | −0.145 | −0.083 | 0.015 | 0.126 | 0.201 | 0.257 |
| (−0.4, 0.125, 0.25) | −0.469 | −0.330 | −0.274 | −0.129 | −0.016 | 0.131 | 0.194 | 0.246 |
| (0.4, 0.5, 0.25) | −0.444 | −0.376 | −0.238 | −0.157 | −0.016 | 0.135 | 0.185 | 0.244 |
| (0.5, 0.25, 0.25) | −0.487 | −0.417 | −0.223 | −0.107 | −0.017 | 0.052 | 0.126 | 0.255 |
| (0.2, 0.375, 0.25) | −0.449 | −0.286 | −0.164 | −0.033 | 0.017 | 0.099 | 0.160 | 0.188 |
| (−0.2, −0.375, 0.25) | −0.445 | −0.289 | −0.167 | −0.049 | 0.017 | 0.079 | 0.149 | 0.231 |
| (0.2, 0.25, 0.5) | −0.252 | −0.165 | −0.040 | 0.017 | 0.088 | 0.127 | 0.189 | 0.271 |
| (0.2, 0.375, 0) | −0.441 | −0.290 | −0.174 | −0.050 | 0.018 | 0.086 | 0.157 | 0.244 |
| (0.4, 0.5, 0) | −0.432 | −0.353 | −0.278 | −0.148 | −0.018 | 0.119 | 0.202 | 0.247 |
| (−0.1, 0.5, 0.25) | −0.458 | −0.338 | −0.316 | −0.083 | 0.018 | 0.156 | 0.192 | 0.226 |
| (0.5, 0, 0.5) | −0.433 | −0.290 | −0.225 | 0.018 | 0.096 | 0.112 | 0.185 | 0.188 |
| (−0.3, 0.375, 0.5) | −0.548 | −0.348 | −0.315 | −0.234 | −0.100 | 0.018 | 0.166 | 0.238 |
| (0.1, 0.125, 0.25) | −0.263 | −0.072 | 0.020 | 0.105 | 0.152 | 0.200 | 0.345 | 0.364 |
| (−0.2, 0.5, 0.25) | −0.466 | −0.352 | −0.260 | −0.213 | −0.020 | 0.089 | 0.154 | 0.207 |
| (0.3, 0.375, 0.5) | −0.429 | −0.275 | −0.217 | −0.020 | 0.024 | 0.113 | 0.176 | 0.206 |
| (0.2, 0.5, 0) | −0.444 | −0.358 | −0.275 | −0.204 | −0.021 | 0.078 | 0.139 | 0.219 |
| (−0.3, 0.125, 0.25) | −0.520 | −0.317 | −0.259 | −0.091 | 0.021 | 0.140 | 0.185 | 0.238 |
| (−0.4, 0.5, 0.25) | −0.429 | −0.364 | −0.269 | −0.165 | −0.021 | 0.118 | 0.200 | 0.245 |
| (0.4, 0.375, 0.5) | −0.494 | −0.237 | −0.128 | −0.097 | −0.021 | 0.079 | 0.141 | 0.217 |
| (0.4, 0.5, 0.5) | −0.441 | −0.381 | −0.236 | −0.169 | −0.021 | 0.131 | 0.196 | 0.236 |
| (0.1, 0.125, 0) | −0.267 | −0.096 | 0.022 | 0.106 | 0.151 | 0.198 | 0.362 | 0.381 |
| (0.4, 0, 0.25) | −0.511 | −0.262 | −0.130 | 0.022 | 0.085 | 0.149 | 0.197 | 0.236 |
| (0.1, −0.25, 0.25) | −0.492 | −0.289 | −0.155 | −0.068 | 0.022 | 0.135 | 0.192 | 0.268 |
| (0.1, 0.125, 0.5) | −0.261 | −0.077 | 0.022 | 0.120 | 0.140 | 0.189 | 0.321 | 0.367 |
| (0.3, 0.5, 0.25) | −0.509 | −0.433 | −0.276 | −0.107 | −0.023 | 0.056 | 0.139 | 0.228 |
| (0.1, −0.375, 0.25) | −0.454 | −0.320 | −0.273 | −0.116 | −0.023 | 0.157 | 0.211 | 0.247 |
| (−0.2, −0.125, 0.25) | −0.254 | −0.110 | 0.023 | 0.104 | 0.120 | 0.174 | 0.286 | 0.294 |
| (0.2, 0.125, 0.5) | −0.237 | −0.096 | 0.023 | 0.088 | 0.130 | 0.181 | 0.256 | 0.318 |
| (−0.4, −0.25, 0.25) | −0.411 | −0.354 | −0.229 | −0.024 | 0.036 | 0.102 | 0.168 | 0.223 |
| (−0.1, 0.375, 0.5) | −0.463 | −0.335 | −0.277 | −0.113 | −0.024 | 0.161 | 0.222 | 0.246 |
| (0.2, 0.125, 0.25) | −0.239 | −0.069 | 0.025 | 0.081 | 0.137 | 0.194 | 0.230 | 0.358 |
| (0.4, 0.375, 0.25) | −0.510 | −0.220 | −0.110 | −0.105 | −0.025 | 0.080 | 0.133 | 0.241 |
| (0.2, 0.375, 0.5) | −0.450 | −0.286 | −0.157 | −0.035 | 0.025 | 0.090 | 0.134 | 0.195 |
| (0.5, 0.125, 0.25) | −0.463 | −0.297 | −0.225 | −0.137 | 0.026 | 0.108 | 0.195 | 0.243 |
| (−0.1, −0.125, 0.25) | −0.264 | −0.101 | 0.026 | 0.117 | 0.141 | 0.187 | 0.341 | 0.377 |
| (−0.4, −0.375, 0.25) | −0.463 | −0.261 | −0.131 | −0.088 | −0.027 | 0.067 | 0.153 | 0.216 |
| (0.5, 0.125, 0.5) | −0.437 | −0.282 | −0.213 | −0.178 | 0.027 | 0.106 | 0.179 | 0.205 |
| (0.5, −0.375, 0.25) | −0.439 | −0.361 | −0.268 | −0.158 | −0.028 | 0.117 | 0.180 | 0.234 |
| (−0.1, 0.125, 0.5) | −0.269 | −0.181 | −0.142 | 0.028 | 0.085 | 0.172 | 0.216 | 0.337 |
| (0.4, 0.375, 0) | −0.484 | −0.240 | −0.121 | −0.089 | −0.029 | 0.067 | 0.149 | 0.239 |
| (0.3, 0.375, 0) | −0.423 | −0.268 | −0.248 | −0.030 | 0.034 | 0.098 | 0.194 | 0.252 |
| (0.2, 0.5, 0.25) | −0.457 | −0.338 | −0.289 | −0.199 | −0.031 | 0.099 | 0.135 | 0.209 |
| (0.5, 0.375, 0.5) | −0.433 | −0.414 | −0.230 | −0.168 | −0.031 | 0.113 | 0.177 | 0.250 |
| (0.2, 0.125, 0) | −0.253 | −0.087 | 0.032 | 0.084 | 0.133 | 0.179 | 0.259 | 0.335 |
| (0.4, 0.25, 0) | −0.410 | −0.343 | −0.212 | −0.040 | 0.032 | 0.098 | 0.215 | 0.250 |
| (−0.1, 0.125, 0.25) | −0.271 | −0.196 | −0.148 | 0.033 | 0.102 | 0.175 | 0.239 | 0.330 |
| (0.2, 0.5, 0.5) | −0.474 | −0.337 | −0.273 | −0.207 | −0.033 | 0.112 | 0.147 | 0.203 |
| (−0.3, −0.375, 0.25) | −0.416 | −0.277 | −0.237 | −0.044 | 0.034 | 0.093 | 0.181 | 0.236 |
| (−0.1, 0.25, 0.25) | −0.496 | −0.301 | −0.146 | −0.062 | 0.035 | 0.162 | 0.176 | 0.241 |
| (0.5, 0.375, 0) | −0.451 | −0.386 | −0.228 | −0.153 | −0.038 | 0.088 | 0.219 | 0.248 |
| (−0.4, 0.375, 0.5) | −0.539 | −0.346 | −0.264 | −0.194 | −0.107 | 0.038 | 0.146 | 0.236 |
| (0.3, 0.5, 0.5) | −0.500 | −0.446 | −0.257 | −0.113 | −0.039 | 0.058 | 0.157 | 0.205 |
| (−0.3, 0, 0.25) | −0.447 | −0.239 | −0.078 | 0.040 | 0.077 | 0.146 | 0.205 | 0.275 |
| (0.5, 0.375, 0.25) | −0.461 | −0.411 | −0.186 | −0.179 | −0.040 | 0.086 | 0.215 | 0.256 |
| (0.1, −0.125, 0.25) | −0.264 | −0.184 | −0.142 | 0.040 | 0.096 | 0.174 | 0.211 | 0.360 |
| (0.1, 0, 0.5) | −0.257 | −0.104 | 0.042 | 0.131 | 0.145 | 0.243 | 0.315 | 0.372 |
| (0.5, 0.5, 0.5) | −0.408 | −0.281 | −0.226 | −0.131 | −0.043 | 0.050 | 0.169 | 0.253 |
| (−0.2, 0.25, 0) | −0.503 | −0.356 | −0.264 | −0.108 | −0.044 | 0.109 | 0.170 | 0.240 |
| (0.4, 0.25, 0.25) | −0.407 | −0.363 | −0.180 | −0.062 | 0.044 | 0.088 | 0.213 | 0.242 |
| (−0.2, 0.25, 0.25) | −0.504 | −0.367 | −0.272 | −0.105 | −0.044 | 0.102 | 0.180 | 0.228 |
| (−0.4, 0.375, 0.25) | −0.540 | −0.389 | −0.234 | −0.214 | −0.091 | 0.045 | 0.153 | 0.233 |
| (0.4, −0.375, 0.25) | −0.543 | −0.326 | −0.299 | −0.173 | −0.104 | 0.045 | 0.138 | 0.235 |
| (0.2, 0, 0) | −0.250 | −0.164 | −0.046 | 0.058 | 0.147 | 0.177 | 0.209 | 0.332 |
| (−0.1, 0.25, 0) | −0.490 | −0.294 | −0.156 | −0.046 | 0.048 | 0.159 | 0.168 | 0.268 |
| (0.5, 0.5, 0) | −0.397 | −0.290 | −0.185 | −0.140 | −0.063 | 0.046 | 0.178 | 0.241 |
| (−0.4, −0.125, 0.25) | −0.433 | −0.246 | −0.126 | −0.055 | 0.046 | 0.094 | 0.175 | 0.252 |
| (−0.1, 0, 0.25) | −0.262 | −0.125 | 0.047 | 0.127 | 0.157 | 0.238 | 0.318 | 0.381 |
| (0.5, 0.5, 0.25) | −0.404 | −0.284 | −0.204 | −0.136 | −0.053 | 0.047 | 0.176 | 0.244 |
| (−0.4, 0.375, 0) | −0.544 | −0.383 | −0.262 | −0.182 | −0.090 | 0.048 | 0.148 | 0.232 |
| (−0.3, 0.125, 0.5) | −0.530 | −0.315 | −0.255 | −0.111 | 0.048 | 0.135 | 0.201 | 0.225 |
| (0.4, 0.25, 0.5) | −0.401 | −0.385 | −0.193 | −0.050 | 0.048 | 0.089 | 0.188 | 0.208 |
| (0.1, 0.25, 0.5) | −0.324 | −0.267 | −0.060 | 0.050 | 0.107 | 0.140 | 0.245 | 0.282 |
| (−0.3, 0.125, 0) | −0.524 | −0.316 | −0.255 | −0.107 | 0.051 | 0.145 | 0.171 | 0.274 |

For the density VASP printed:

```
       N       E                     dE             d eps       ncg     rms          rms(c)
DAV:   1    -0.809045626975E+03   -0.80905E+03   -0.35186E-04  9540   0.345E-02    0.509E-01
DAV:   2    -0.809045716779E+03   -0.89804E-04   -0.63014E-04  6300   0.802E-02    0.474E-01
DAV:   3    -0.809046352035E+03   -0.63526E-03   -0.36708E-03  7980   0.185E-01    0.546E-01
DAV:   4    -0.809046602926E+03   -0.25089E-03   -0.43796E-03  8865   0.174E-01    0.436E-01
DAV:   5    -0.809045518597E+03    0.10843E-02   -0.28908E-03  8565   0.134E-01    0.127E-01
DAV:   6    -0.809045595503E+03   -0.76906E-04   -0.52180E-04  8805   0.811E-02    0.118E-01
DAV:   7    -0.809045587944E+03    0.75590E-05   -0.38759E-05  5880   0.257E-02
   1 F= -.80904559E+03 E0= -.80899478E+03  d E =-.101609E+00
```

### The Fermi surface

Counting the electrons on the fine mesh at 300 K puts the Fermi level −3 meV from VASP's. The sheets are:

| Band | Share of the zone filled | States per eV and cell | Speed (10⁶ m/s) | Width (eV) |
| --- | --- | --- | --- | --- |
| 163 | 0.997 | 0.239 | 0.14 | 0.42 |
| 164 | 0.915 | 2.29 | 0.23 | 0.41 |
| 165 | 0.701 | 5.47 | 0.21 | 0.40 |
| 166 | 0.336 | 7.22 | 0.17 | 0.27 |
| 167 | 0.050 | 2.51 | 0.17 | 0.32 |

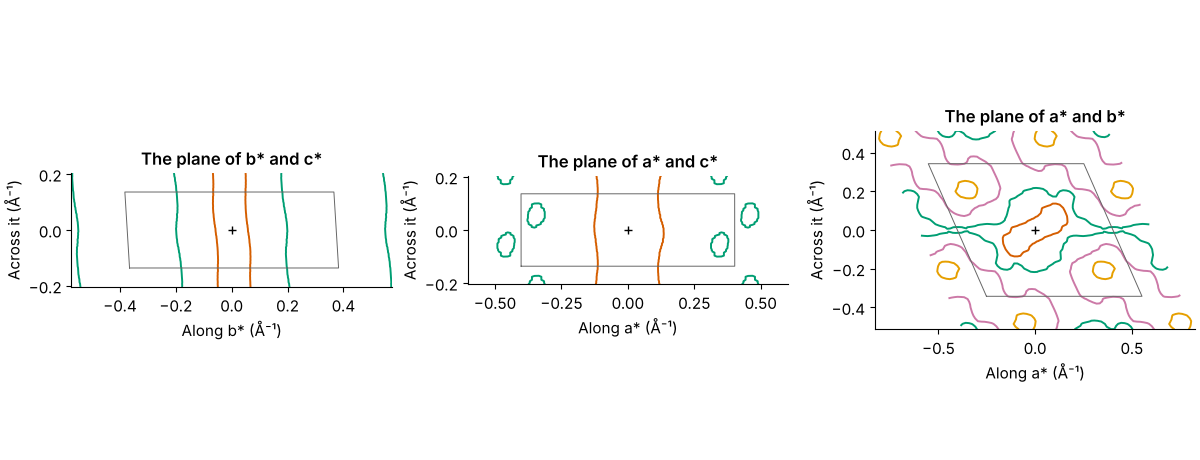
The Fermi surface of Cs7K6Rb7Tl7N9 (F1), cut by three planes through Γ, which the cross marks. The grey outline is one cell of the reciprocal lattice, whose a*, b* and c* lie along the Cartesian directions (0.92, −0.40, 0.00), (0.00, 1.00, −0.06) and (0.00, 0.00, 1.00). Colours tell the bands apart.

### Conduction

With one time τ between collisions, σ/τ = e² ∑ vv (−∂f/∂E) over a unit volume. At 300 K, in 10¹⁹ S/(m s), it is:

```
    2.541     0.440     0.010
    0.440     3.488    -0.015
    0.010    -0.015     0.154
```

Each principal value gives a plasma energy ħ√(σ/τε₀). With one free path λ instead, σ/λ is the same sum with each term over its speed. In 10¹⁴ S/m² it is:

```
    1.256     0.241     0.003
    0.241     1.581    -0.002
    0.003    -0.002     0.108
```

5 bands cross the Fermi level, with 0.50 states per eV and atom and a root mean square speed of 0.19×10⁶ m/s. The unscreened plasma energies along the principal axes are 0.27, 1.1 and 1.3 eV. The product of the resistivity and the free path is 100×10⁻¹⁶ Ω m², the inverse of the mean σ/λ, which is for grains side by side.

| T (K) | Fermi level (meV) | States per eV and atom | σ/τ (S/(m s)) | σ/τ on the coarser mesh | S (μV/K) | S on the coarser mesh |
| --- | --- | --- | --- | --- | --- | --- |
| 300 | −3 | 0.496 | 2.06×10¹⁹ | 1.27×10¹⁹ | +6.1 | +8.8 |
| 600 | −8 | 0.539 | 1.97×10¹⁹ | 1.21×10¹⁹ | +20.2 | +20.3 |
| 900 | −16 | 0.557 | 1.92×10¹⁹ | 1.17×10¹⁹ | +25.2 | +25.3 |

### Limits

With the bands that adjoin them, those at the Fermi level span at least 1.7 eV. A large cell folds its bands, so one band's width doesn't show that the electrons are localised. Two bands touch within 0.1 eV of the Fermi level. The Fourier series rounds that crossing, which tends to make the density of states too high and the speeds too low. Spin–orbit coupling, which is strong on Tl, may split bands and reshape the sheets. A mesh twice as coarse, on the same density, changes the mean σ/τ by 39%, and a Fourier series smooths the places where bands cross. Spin–orbit coupling is left out. The time between collisions wasn't calculated, since that needs the coupling to phonons, so no resistivity is predicted. One time for all carriers often gives a metal's Seebeck coefficient the wrong sign.
